# Simulated properties of K2Rb2AgHgAs6S18, polymorph S62

The nominal charges in K2Rb2AgHgAs6S18 are K +1, Rb +1, Ag +1, Hg +1, As +5 and S -2. A structure search gave the polymorphs and their orderings their names. “The learned potential” is the interatomic potential of that search. Our DFT code, like VASP, is a plane-wave DFT code. These logs supplement a report on the compound, whose other calculations supply the inputs that aren't derived here.

S62, an ordered state, as relaxed in r²SCAN+rVV10 with no U, in fractional coordinates:
P1; a 7.114, b 14.936, c 15.204, α 91.1, β 98.3, γ 90.6
K 0.683 0.216 0.908
K 0.515 0.217 0.204
K 0.375 0.719 0.240
K 0.970 0.858 0.419
Rb 0.139 0.724 0.844
Rb 0.144 0.239 0.760
Rb 0.515 0.842 0.581
Rb 0.029 0.298 0.444
Ag 0.068 0.195 0.096
Ag 0.565 0.354 0.573
Hg 0.907 0.668 0.095
Hg 0.646 0.612 0.549
As 0.720 0.876 0.992
As 0.808 0.442 0.009
As 0.279 0.486 0.098
As 0.256 0.042 0.947
As 0.060 0.948 0.687
As 0.101 0.522 0.617
As 0.626 0.499 0.747
As 0.614 0.118 0.651
As 0.415 0.037 0.386
As 0.474 0.432 0.358
As 0.877 0.620 0.347
As 0.924 0.007 0.232
S 0.275 0.186 0.980
S 0.697 0.731 0.962
S 0.424 0.050 0.828
S 0.627 0.015 0.148
S 0.228 0.623 0.047
S 0.817 0.317 0.080
S 0.662 0.415 0.248
S 0.579 0.526 0.173
S 0.561 0.883 0.115
S 0.503 0.419 0.935
S 0.358 0.926 0.769
S 0.461 0.533 0.862
S 0.667 0.252 0.707
S 0.028 0.814 0.632
S 0.793 0.132 0.538
S 0.954 0.053 0.868
S 0.602 0.641 0.704
S 0.260 0.398 0.638
S 0.979 0.404 0.894
S 0.936 0.518 0.821
S 0.886 0.932 0.805
S 0.826 0.467 0.539
S 0.713 0.015 0.469
S 0.671 0.700 0.417
S 0.980 0.151 0.244
S 0.372 0.896 0.357
S 0.097 0.991 0.116
S 0.318 0.150 0.575
S 0.884 0.729 0.248
S 0.525 0.297 0.410
S 0.253 0.543 0.491
S 0.168 0.660 0.429
S 0.244 0.033 0.505
S 0.193 0.386 0.272
S 0.029 0.865 0.063
S 0.105 0.504 0.213
Rb has 7 to 9 S at 3.21–4.11 Å (uncounted ones from 3.92); K has 7 or 9 S at 3.02–3.72 Å; Ag has 3 or 4 S at 2.47–2.61 Å; Hg has 3 S at 2.44–2.58 Å; As has 3 S at 2.15–2.35 Å; S–S contacts of 2.05–2.06 Å.
By those neighbours, the Rb polyhedra share corners and edges with one another and form chains; the K polyhedra share corners, edges and faces with one another and form isolated groups and chains; no two Ag share an anion; no two Hg share an anion; no two As share an anion. All the bonds between cations and anions together form sheets.

A calculation below may use another cell or other axes, or relax the structure again.

## Charges and bonding of K2Rb2AgHgAs6S18 in polymorph S62

It is one ordered structure, in space group P1.

Bader's analysis divides space at the surfaces across which the electron density has no gradient, so that each nucleus has a basin. The basins were found in the density of all electrons, rebuilt from the projector-augmented waves, with the weights of Yu and Trinkle in critic2. The smooth valence density was then added up in them, since a grid can't resolve the cusps at the nuclei.

The cell has 60 atoms, and these vectors in Å, which fix the axes x, y and z and all fractional coordinates: a₁ = (7.1144, 0.0052, 0.0278); a₂ = (-0.1587, 14.9348, -0.0429); a₃ = (-2.2502, -0.2619, 15.0345). The density is that of r²SCAN+rVV10 in VASP at 600 eV, on a 3×1×1 mesh of k-points, and is tabulated on a grid of 108×216×240 points.

```
       N       E                     dE             d eps       ncg     rms          rms(c)
DAV:   1    -0.711028586755E+03   -0.71103E+03   -0.15289E+01  1728   0.191E+01    0.602E+00
DAV:   2    -0.710828168795E+03    0.20042E+00   -0.29135E+00  1888   0.943E+00    0.198E+01
DAV:   3    -0.710840697019E+03   -0.12528E-01   -0.34553E-01  2176   0.161E+00    0.175E+01
DAV:   4    -0.710836794473E+03    0.39025E-02   -0.51042E-02  2512   0.927E-01    0.963E+00
DAV:   5    -0.710759898849E+03    0.76896E-01   -0.12854E-01  2096   0.346E+00    0.189E+00
DAV:   6    -0.710770884210E+03   -0.10985E-01   -0.25524E-01  2376   0.176E+00    0.307E+00
DAV:   7    -0.710767580648E+03    0.33036E-02   -0.45072E-02  2032   0.147E+00    0.274E+00
DAV:   8    -0.710769038938E+03   -0.14583E-02   -0.16136E-02  1856   0.270E-01    0.233E+00
DAV:   9    -0.710769175794E+03   -0.13686E-03   -0.25200E-03  2432   0.243E-01    0.185E+00
DAV:  10    -0.710769453072E+03   -0.27728E-03   -0.23814E-03  2080   0.215E-01    0.913E-01
DAV:  11    -0.710769143586E+03    0.30949E-03   -0.41546E-04  1736   0.113E-01    0.667E-01
DAV:  12    -0.710768890425E+03    0.25316E-03   -0.42700E-04  1856   0.935E-02    0.372E-01
DAV:  13    -0.710768778930E+03    0.11149E-03   -0.28047E-04  1776   0.599E-02    0.261E-01
DAV:  14    -0.710768694458E+03    0.84473E-04   -0.48665E-05  1088   0.664E-02    0.169E-01
DAV:  15    -0.710768651863E+03    0.42595E-04   -0.33830E-04  1776   0.891E-02    0.953E-02
DAV:  16    -0.710768663422E+03   -0.11559E-04   -0.11950E-04  1192   0.319E-02
   1 F= -.71076866E+03 E0= -.71076866E+03  d E =-.201829E-17
```

This is critic2's table, with the atoms in order of atomic number. Volumes are in bohr³, each of 0.14818 Å³. The last column has the valence electrons in each basin, and the columns cp, ncp and mult, which label the sites, aren't used. Nor are Pop and Lap, the sums of the whole density and its Laplacian, which the cusps spoil.

```
* Integrated atomic properties
# Integrable properties 1 to 4
# Id   cp   ncp   Name  Z   mult     Volume            Pop             Lap          electrons
  1    1    1      S    16  --   2.19250286E+02  1.68257833E+01  2.95792680E-01  6.77762979E+00
  2    2    2      S    16  --   2.32198646E+02  1.70303489E+01  7.15235731E-02  6.62396603E+00
  3    3    3      S    16  --   1.74634630E+02  1.62078904E+01  1.09825494E-02  6.39498781E+00
  4    4    4      S    16  --   1.99293863E+02  1.60121108E+01 -2.40933771E-01  6.36720625E+00
  5    5    5      S    16  --   2.10144700E+02  1.62406664E+01  1.11449104E-02  6.69415476E+00
  6    6    6      S    16  --   2.00403637E+02  1.64047386E+01 -5.48177722E-02  6.78210112E+00
  7    7    7      S    16  --   1.70992075E+02  1.58781108E+01  2.30420007E-01  6.32962793E+00
  8    8    8      S    16  --   1.67088645E+02  1.58164270E+01  5.71610780E-02  6.35000307E+00
  9    9    9      S    16  --   1.93889283E+02  1.59974667E+01  2.85100199E-01  6.31268011E+00
  10   10   10     S    16  --   1.83339825E+02  1.59585615E+01 -1.43143437E-02  6.34185680E+00
  11   11   11     S    16  --   1.98963740E+02  1.63583464E+01  1.72561525E-02  6.35405758E+00
  12   12   12     S    16  --   1.81184116E+02  1.66613766E+01 -4.67132576E-02  6.30229670E+00
  13   13   13     S    16  --   2.11473484E+02  1.64478871E+01 -3.31704321E-02  6.79563981E+00
  14   14   14     S    16  --   2.56528531E+02  1.69854237E+01  4.14431048E-01  6.85546614E+00
  15   15   15     S    16  --   1.83023455E+02  1.60420490E+01 -5.20002279E-02  6.34167369E+00
  16   16   16     S    16  --   1.81360042E+02  1.61850235E+01 -9.68859027E-02  6.38560663E+00
  17   17   17     S    16  --   2.39712823E+02  1.66960768E+01  6.74527717E-01  6.65517939E+00
  18   18   18     S    16  --   2.02206187E+02  1.78220868E+01 -1.87861274E-01  6.79228745E+00
  19   19   19     S    16  --   1.87787643E+02  1.61500229E+01 -1.20634492E-01  6.37417966E+00
  20   20   20     S    16  --   1.83431059E+02  1.92590554E+01 -1.33775886E+00  6.35130538E+00
  21   21   21     S    16  --   1.90997011E+02  1.61262206E+01 -7.66322335E-02  6.34517953E+00
  22   22   22     S    16  --   1.79428484E+02  1.66850697E+01  1.85092804E-01  6.71239134E+00
  23   23   23     S    16  --   1.86714477E+02  1.64101229E+01 -1.58456314E-01  6.40040037E+00
  24   24   24     S    16  --   1.92728166E+02  1.64898780E+01  5.54783887E-02  6.69664043E+00
  25   25   25     S    16  --   2.34026867E+02  1.65156193E+01 -2.22016190E-01  6.74846018E+00
  26   26   26     S    16  --   2.36308098E+02  1.64797487E+01 -2.77134972E-02  6.85335882E+00
  27   27   27     S    16  --   1.66805027E+02  1.62654808E+01 -1.31174036E-01  6.30820866E+00
  28   28   28     S    16  --   1.75573073E+02  1.60474185E+01  1.01280156E-01  6.35463503E+00
  29   29   29     S    16  --   2.02130817E+02  1.61740860E+01  5.21921697E-02  6.69488379E+00
  30   30   30     S    16  --   2.11414411E+02  1.66118162E+01 -3.39122557E-01  6.77492862E+00
  31   31   31     S    16  --   1.59745548E+02  1.61355973E+01 -1.42742687E-01  6.30214152E+00
  32   32   32     S    16  --   1.90075480E+02  1.63390804E+01 -9.69563336E-02  6.39909128E+00
  33   33   33     S    16  --   1.80103387E+02  1.63910512E+01  8.45258644E-02  6.38141212E+00
  34   34   34     S    16  --   1.79270715E+02  1.60723840E+01  1.00033393E-02  6.35945208E+00
  35   35   35     S    16  --   1.86752699E+02  1.75369549E+01  1.94057006E-01  6.33939833E+00
  36   36   36     S    16  --   1.59917689E+02  1.64294288E+01 -3.20451867E-01  6.34853846E+00
  37   37   37     K    19  --   1.43532979E+02  1.81542654E+01  7.47971030E-02  8.17742624E+00
  38   38   38     K    19  --   1.54597025E+02  1.86397932E+01 -1.16167590E-02  8.15271197E+00
  39   39   39     K    19  --   1.47702939E+02  1.74075650E+01 -5.39385029E-02  8.15025927E+00
  40   40   40     K    19  --   1.39806313E+02  1.75640678E+01  1.40603976E-01  8.17569182E+00
  41   41   41     As   33  --   1.50467265E+02  3.21501758E+01 -8.95344927E-02  1.42007645E+01
  42   42   42     As   33  --   1.32716666E+02  3.10025172E+01  9.11026538E-03  1.42149470E+01
  43   43   43     As   33  --   1.43880306E+02  3.18783200E+01 -3.81331318E-02  1.41747151E+01
  44   44   44     As   33  --   1.42093320E+02  3.09208072E+01  1.94848551E-01  1.41802476E+01
  45   45   45     As   33  --   1.48877438E+02  3.12623093E+01 -4.42592285E-03  1.42208380E+01
  46   46   46     As   33  --   1.62436443E+02  3.74695980E+01  7.79735746E-01  1.42142001E+01
  47   47   47     As   33  --   1.30599992E+02  3.08159582E+01  2.06874435E-01  1.41548965E+01
  48   48   48     As   33  --   1.45675092E+02  3.08921194E+01 -1.12944450E-01  1.42153972E+01
  49   49   49     As   33  --   1.66286682E+02  3.18061504E+01  2.20713721E-01  1.42010642E+01
  50   50   50     As   33  --   1.36046777E+02  3.31830503E+01 -3.04479159E-01  1.42094040E+01
  51   51   51     As   33  --   1.34952062E+02  3.18851808E+01 -2.20912984E-01  1.41795603E+01
  52   52   52     As   33  --   1.59674508E+02  3.09895821E+01 -1.07988116E-01  1.42385150E+01
  53   53   53     Rb   37  --   2.15307483E+02  3.46481070E+01 -1.62810989E-01  8.13052049E+00
  54   54   54     Rb   37  --   1.95297862E+02  3.45582052E+01 -3.61443519E-02  8.16592990E+00
  55   55   55     Rb   37  --   1.97255859E+02  3.48362104E+01 -7.78719388E-02  8.15773480E+00
  56   56   56     Rb   37  --   1.92922240E+02  3.49142986E+01  1.66787586E-01  8.15687021E+00
  57   57   57     Ag   47  --   1.67213557E+02  4.79479779E+01  4.87947902E-01  1.86271618E+01
  58   58   58     Ag   47  --   1.40609029E+02  4.48797975E+01 -4.41150359E-02  1.85699837E+01
  59   59   59     Hg   80  --   1.64477216E+02  7.87900866E+01  3.49332382E-01  1.94449996E+01
  60   60   60     Hg   80  --   1.64617113E+02  7.57866797E+01 -4.16449432E-01  1.94851357E+01
------------------------------------------------------------------------------------------------
  Sum                            1.07859448E+04  1.43607223E+03 -8.09269318E-12  5.46000001E+02
```

critic2 took 17.8 s, reading the grids included, with 16 threads (Intel(R) Xeon(R) Processor).

The basins hold 546.000 of the cell's 546 valence electrons, and fill 1598.31 of its 1598.31 Å³. An atom's charge is the valence count that the calculation gives it, less the electrons N in its basin. Its radius is that of a sphere of the basin's volume.

| Site | Atoms | Fractional position | Valence | N | Charge (e) | Volume (Å³) | Radius (Å) |
| --- | --- | --- | --- | --- | --- | --- | --- |
| K1 | 1 | 0.683 0.216 0.908 | 9 | 8.177 | +0.823 | 21.27 | 1.72 |
| K2 | 1 | 0.515 0.217 0.204 | 9 | 8.153 | +0.847 | 22.91 | 1.76 |
| K3 | 1 | 0.375 0.719 0.240 | 9 | 8.150 | +0.850 | 21.89 | 1.74 |
| K4 | 1 | 0.970 0.858 0.419 | 9 | 8.176 | +0.824 | 20.72 | 1.70 |
| Rb1 | 1 | 0.139 0.725 0.844 | 9 | 8.130 | +0.870 | 31.91 | 1.97 |
| Rb2 | 1 | 0.144 0.239 0.760 | 9 | 8.166 | +0.834 | 28.94 | 1.90 |
| Rb3 | 1 | 0.515 0.842 0.581 | 9 | 8.158 | +0.842 | 29.23 | 1.91 |
| Rb4 | 1 | 0.029 0.298 0.444 | 9 | 8.157 | +0.843 | 28.59 | 1.90 |
| Ag1 | 1 | 0.068 0.195 0.096 | 19 | 18.627 | +0.373 | 24.78 | 1.81 |
| Ag2 | 1 | 0.565 0.354 0.573 | 19 | 18.570 | +0.430 | 20.84 | 1.71 |
| Hg1 | 1 | 0.907 0.668 0.095 | 20 | 19.445 | +0.555 | 24.37 | 1.80 |
| Hg2 | 1 | 0.646 0.612 0.549 | 20 | 19.485 | +0.515 | 24.39 | 1.80 |
| As1 | 1 | 0.720 0.876 0.993 | 15 | 14.201 | +0.799 | 22.30 | 1.75 |
| As2 | 1 | 0.808 0.442 0.009 | 15 | 14.215 | +0.785 | 19.67 | 1.67 |
| As3 | 1 | 0.279 0.486 0.098 | 15 | 14.175 | +0.825 | 21.32 | 1.72 |
| As4 | 1 | 0.256 0.042 0.947 | 15 | 14.180 | +0.820 | 21.06 | 1.71 |
| As5 | 1 | 0.060 0.948 0.687 | 15 | 14.221 | +0.779 | 22.06 | 1.74 |
| As6 | 1 | 0.101 0.522 0.617 | 15 | 14.214 | +0.786 | 24.07 | 1.79 |
| As7 | 1 | 0.626 0.499 0.747 | 15 | 14.155 | +0.845 | 19.35 | 1.67 |
| As8 | 1 | 0.614 0.118 0.651 | 15 | 14.215 | +0.785 | 21.59 | 1.73 |
| As9 | 1 | 0.415 0.037 0.386 | 15 | 14.201 | +0.799 | 24.64 | 1.81 |
| As10 | 1 | 0.474 0.432 0.358 | 15 | 14.209 | +0.791 | 20.16 | 1.69 |
| As11 | 1 | 0.877 0.620 0.347 | 15 | 14.180 | +0.820 | 20.00 | 1.68 |
| As12 | 1 | 0.924 0.007 0.232 | 15 | 14.239 | +0.761 | 23.66 | 1.78 |
| S1 | 1 | 0.275 0.186 0.980 | 6 | 6.778 | -0.778 | 32.49 | 1.98 |
| S2 | 1 | 0.697 0.731 0.962 | 6 | 6.624 | -0.624 | 34.41 | 2.02 |
| S3 | 1 | 0.424 0.050 0.828 | 6 | 6.395 | -0.395 | 25.88 | 1.83 |
| S4 | 1 | 0.627 0.015 0.148 | 6 | 6.367 | -0.367 | 29.53 | 1.92 |
| S5 | 1 | 0.228 0.623 0.047 | 6 | 6.694 | -0.694 | 31.14 | 1.95 |
| S6 | 1 | 0.817 0.317 0.080 | 6 | 6.782 | -0.782 | 29.70 | 1.92 |
| S7 | 1 | 0.662 0.415 0.248 | 6 | 6.330 | -0.330 | 25.34 | 1.82 |
| S8 | 1 | 0.579 0.526 0.173 | 6 | 6.350 | -0.350 | 24.76 | 1.81 |
| S9 | 1 | 0.561 0.883 0.115 | 6 | 6.313 | -0.313 | 28.73 | 1.90 |
| S10 | 1 | 0.503 0.419 0.935 | 6 | 6.342 | -0.342 | 27.17 | 1.86 |
| S11 | 1 | 0.358 0.926 0.769 | 6 | 6.354 | -0.354 | 29.48 | 1.92 |
| S12 | 1 | 0.461 0.533 0.862 | 6 | 6.302 | -0.302 | 26.85 | 1.86 |
| S13 | 1 | 0.667 0.252 0.707 | 6 | 6.796 | -0.796 | 31.34 | 1.96 |
| S14 | 1 | 0.028 0.814 0.632 | 6 | 6.856 | -0.856 | 38.01 | 2.09 |
| S15 | 1 | 0.793 0.132 0.538 | 6 | 6.342 | -0.342 | 27.12 | 1.86 |
| S16 | 1 | 0.954 0.053 0.868 | 6 | 6.386 | -0.386 | 26.87 | 1.86 |
| S17 | 1 | 0.602 0.641 0.704 | 6 | 6.655 | -0.655 | 35.52 | 2.04 |
| S18 | 1 | 0.260 0.398 0.638 | 6 | 6.792 | -0.792 | 29.96 | 1.93 |
| S19 | 1 | 0.979 0.404 0.894 | 6 | 6.374 | -0.374 | 27.83 | 1.88 |
| S20 | 1 | 0.936 0.518 0.821 | 6 | 6.351 | -0.351 | 27.18 | 1.87 |
| S21 | 1 | 0.886 0.932 0.805 | 6 | 6.345 | -0.345 | 28.30 | 1.89 |
| S22 | 1 | 0.826 0.467 0.539 | 6 | 6.712 | -0.712 | 26.59 | 1.85 |
| S23 | 1 | 0.713 0.015 0.469 | 6 | 6.400 | -0.400 | 27.67 | 1.88 |
| S24 | 1 | 0.671 0.700 0.417 | 6 | 6.697 | -0.697 | 28.56 | 1.90 |
| S25 | 1 | 0.980 0.151 0.244 | 6 | 6.748 | -0.748 | 34.68 | 2.02 |
| S26 | 1 | 0.372 0.896 0.357 | 6 | 6.853 | -0.853 | 35.02 | 2.03 |
| S27 | 1 | 0.097 0.991 0.116 | 6 | 6.308 | -0.308 | 24.72 | 1.81 |
| S28 | 1 | 0.318 0.150 0.575 | 6 | 6.355 | -0.355 | 26.02 | 1.84 |
| S29 | 1 | 0.884 0.729 0.248 | 6 | 6.695 | -0.695 | 29.95 | 1.93 |
| S30 | 1 | 0.525 0.297 0.410 | 6 | 6.775 | -0.775 | 31.33 | 1.96 |
| S31 | 1 | 0.253 0.543 0.491 | 6 | 6.302 | -0.302 | 23.67 | 1.78 |
| S32 | 1 | 0.168 0.660 0.429 | 6 | 6.399 | -0.399 | 28.17 | 1.89 |
| S33 | 1 | 0.244 0.033 0.505 | 6 | 6.381 | -0.381 | 26.69 | 1.85 |
| S34 | 1 | 0.193 0.386 0.272 | 6 | 6.359 | -0.359 | 26.57 | 1.85 |
| S35 | 1 | 0.029 0.865 0.063 | 6 | 6.339 | -0.339 | 27.67 | 1.88 |
| S36 | 1 | 0.105 0.504 0.213 | 6 | 6.348 | -0.348 | 23.70 | 1.78 |

For an error bar the charges were found again in r²SCAN with lighter settings: 500 eV, a 2×1×1 mesh, a grid of 90×180×180 points and no rVV10.

```
* Integrated atomic properties
# Integrable properties 1 to 4
# Id   cp   ncp   Name  Z   mult     Volume            Pop             Lap          electrons
  1    1    1      S    16  --   2.19219708E+02  1.60899666E+01 -4.53140433E-01  6.78290641E+00
  2    2    2      S    16  --   2.32334991E+02  1.62442917E+01 -5.90861390E-01  6.62835826E+00
  3    3    3      S    16  --   1.74870406E+02  1.84574643E+01 -1.98589620E-01  6.39719235E+00
  4    4    4      S    16  --   1.99721352E+02  1.57358806E+01 -3.13445778E-02  6.36924470E+00
  5    5    5      S    16  --   2.09805444E+02  1.60587388E+01  3.35336705E-01  6.69705319E+00
  6    6    6      S    16  --   2.00213918E+02  1.62110431E+01  2.77312505E-02  6.78595320E+00
  7    7    7      S    16  --   1.71264973E+02  1.56990835E+01 -4.21827900E-01  6.33169548E+00
  8    8    8      S    16  --   1.67297336E+02  1.62157207E+01 -5.02440311E-03  6.35065021E+00
  9    9    9      S    16  --   1.94474622E+02  1.59321043E+01  4.57432367E-03  6.31376679E+00
  10   10   10     S    16  --   1.83545473E+02  1.60239698E+01 -1.84888431E-01  6.34373934E+00
  11   11   11     S    16  --   1.99112956E+02  1.56475034E+01  2.72733191E-01  6.35405905E+00
  12   12   12     S    16  --   1.81043299E+02  1.63905513E+01  1.21842959E-01  6.30216870E+00
  13   13   13     S    16  --   2.11337587E+02  1.65779573E+01  5.03522776E-01  6.80173135E+00
  14   14   14     S    16  --   2.56330332E+02  1.61284216E+01 -9.66862207E-01  6.86090379E+00
  15   15   15     S    16  --   1.83697643E+02  1.58267662E+01 -3.98051587E-01  6.34430029E+00
  16   16   16     S    16  --   1.81543558E+02  1.61876212E+01  6.59907700E-01  6.38662348E+00
  17   17   17     S    16  --   2.39478928E+02  1.63533910E+01 -9.49156016E-01  6.65935874E+00
  18   18   18     S    16  --   2.02510098E+02  1.62777621E+01 -8.98343108E-01  6.79699907E+00
  19   19   19     S    16  --   1.88075256E+02  1.65362610E+01 -4.49020187E-01  6.37462462E+00
  20   20   20     S    16  --   1.83057438E+02  1.61906156E+01  1.63862395E+00  6.35204025E+00
  21   21   21     S    16  --   1.90916033E+02  1.63392895E+01 -2.45625867E-01  6.34541817E+00
  22   22   22     S    16  --   1.80014268E+02  1.73369211E+01  1.48690729E-01  6.71673200E+00
  23   23   23     S    16  --   1.86759013E+02  1.58146886E+01  8.77543265E-01  6.40087610E+00
  24   24   24     S    16  --   1.92746350E+02  1.70732891E+01 -1.31177239E-01  6.69913055E+00
  25   25   25     S    16  --   2.34005791E+02  1.76260731E+01  1.21204592E+00  6.75469827E+00
  26   26   26     S    16  --   2.36251425E+02  1.63778066E+01 -1.20880393E-01  6.85610142E+00
  27   27   27     S    16  --   1.66684330E+02  1.60436449E+01  1.31718420E-01  6.30829816E+00
  28   28   28     S    16  --   1.75885229E+02  1.58020074E+01 -1.73732144E-02  6.35525306E+00
  29   29   29     S    16  --   2.01597634E+02  1.60033253E+01  7.44559464E-01  6.69573227E+00
  30   30   30     S    16  --   2.11133484E+02  1.62928085E+01 -4.55480877E-01  6.78016886E+00
  31   31   31     S    16  --   1.59701658E+02  1.57902497E+01 -2.08325950E+00  6.30273272E+00
  32   32   32     S    16  --   1.90367862E+02  1.71482389E+01 -1.29890995E-01  6.40029968E+00
  33   33   33     S    16  --   1.80007252E+02  2.12661074E+01 -5.23855299E-01  6.38289889E+00
  34   34   34     S    16  --   1.79252338E+02  1.59408536E+01  5.35425296E-02  6.36057763E+00
  35   35   35     S    16  --   1.87363364E+02  1.57202045E+01  3.46834736E-01  6.34231686E+00
  36   36   36     S    16  --   1.60055968E+02  1.56965345E+01  3.72989904E-01  6.34987398E+00
  37   37   37     K    19  --   1.43681137E+02  1.73068566E+01  1.71761021E-01  8.17511784E+00
  38   38   38     K    19  --   1.55055632E+02  1.76940656E+01 -1.12134998E-01  8.15098224E+00
  39   39   39     K    19  --   1.47833927E+02  1.74352992E+01 -2.71900793E-01  8.14785938E+00
  40   40   40     K    19  --   1.40060607E+02  1.70684375E+01  6.65440197E-03  8.17415600E+00
  41   41   41     As   33  --   1.49931589E+02  3.06467184E+01  5.73417968E-03  1.41960242E+01
  42   42   42     As   33  --   1.32509840E+02  3.06557672E+01  1.39435514E-01  1.42105128E+01
  43   43   43     As   33  --   1.43735618E+02  3.05401541E+01 -1.46734981E-01  1.41709172E+01
  44   44   44     As   33  --   1.41458877E+02  3.05464180E+01 -1.82516452E-01  1.41756053E+01
  45   45   45     As   33  --   1.48509962E+02  3.06280901E+01 -4.02905608E-02  1.42153840E+01
  46   46   46     As   33  --   1.62235488E+02  5.52945129E+01  1.01986914E+00  1.42130138E+01
  47   47   47     As   33  --   1.30307837E+02  3.05458982E+01  6.69335071E-01  1.41501043E+01
  48   48   48     As   33  --   1.45317648E+02  3.27361334E+01  1.17785185E-01  1.42083393E+01
  49   49   49     As   33  --   1.65902102E+02  3.05616286E+01 -2.75040223E-01  1.41993543E+01
  50   50   50     As   33  --   1.35587343E+02  3.05782535E+01  3.08854190E-01  1.42023021E+01
  51   51   51     As   33  --   1.34904940E+02  3.05613734E+01  1.20578072E-01  1.41762853E+01
  52   52   52     As   33  --   1.58981611E+02  3.21940593E+01 -3.55816519E-01  1.42312612E+01
  53   53   53     Rb   37  --   2.15765024E+02  3.44967916E+01  4.79976428E-01  8.12835873E+00
  54   54   54     Rb   37  --   1.95482465E+02  3.90263813E+01 -9.55540340E-01  8.16356764E+00
  55   55   55     Rb   37  --   1.97627382E+02  3.44293546E+01  1.38250197E-01  8.15586800E+00
  56   56   56     Rb   37  --   1.93174264E+02  3.45333061E+01  2.09305873E-01  8.15481973E+00
  57   57   57     Ag   47  --   1.67130303E+02  4.70723799E+01 -3.60838229E-01  1.86245664E+01
  58   58   58     Ag   47  --   1.40182635E+02  4.51865989E+01  4.88980871E-01  1.85656130E+01
  59   59   59     Hg   80  --   1.64491951E+02  7.59518607E+01 -5.95783838E-01  1.94433317E+01
  60   60   60     Hg   80  --   1.64399288E+02  7.76587146E+01  1.22253221E+00  1.94821854E+01
------------------------------------------------------------------------------------------------
  Sum                            1.07859448E+04  1.44440621E+03  6.02717876E-12  5.46000008E+02
```

critic2 took 11.2 s, reading the grids included, with 16 threads (AMD EPYC).

Then they were found with those settings in the hybrid HSE06.

```
       N       E                     dE             d eps       ncg     rms          rms(c)
DAV:   1    -0.305035541959E+03   -0.30504E+03   -0.19623E+01  1584   0.162E+01    0.846E+00
DAV:   2    -0.305205589321E+03   -0.17005E+00   -0.13494E+00  1880   0.347E+00    0.918E+00
DAV:   3    -0.305178506180E+03    0.27083E-01   -0.11346E-01  2072   0.127E+00    0.732E+00
DAV:   4    -0.305158844855E+03    0.19661E-01   -0.38663E-02  1760   0.700E-01    0.600E+00
DAV:   5    -0.305150064322E+03    0.87805E-02   -0.88271E-03  1224   0.415E-01    0.446E+00
DAV:   6    -0.305145277160E+03    0.47872E-02   -0.46330E-03  1080   0.245E-01    0.332E+00
DAV:   7    -0.305142542309E+03    0.27349E-02   -0.15124E-03   808   0.177E-01    0.247E+00
DAV:   8    -0.305141036789E+03    0.15055E-02   -0.10621E-03   736   0.170E-01    0.184E+00
DAV:   9    -0.305140237073E+03    0.79972E-03   -0.92507E-04   736   0.154E-01    0.136E+00
DAV:  10    -0.305139833470E+03    0.40360E-03   -0.71767E-04   736   0.133E-01    0.101E+00
DAV:  11    -0.305139636092E+03    0.19738E-03   -0.55976E-04   712   0.123E-01    0.746E-01
DAV:  12    -0.305139548658E+03    0.87434E-04   -0.41127E-04   688   0.989E-02    0.548E-01
DAV:  13    -0.305139513575E+03    0.35083E-04   -0.29556E-04   688   0.893E-02    0.401E-01
DAV:  14    -0.305139504365E+03    0.92104E-05   -0.20905E-04   688   0.707E-02
   1 F= -.30513950E+03 E0= -.30513950E+03  d E =-.178599E-45
```

```
* Integrated atomic properties
# Integrable properties 1 to 4
# Id   cp   ncp   Name  Z   mult     Volume            Pop             Lap          electrons
  1    1    1      S    16  --   2.19520661E+02  1.60998829E+01 -5.34430603E-01  6.79272584E+00
  2    2    2      S    16  --   2.32955130E+02  1.62641647E+01 -5.91178309E-01  6.64849780E+00
  3    3    3      S    16  --   1.75036016E+02  1.84725540E+01 -1.62530163E-01  6.41224738E+00
  4    4    4      S    16  --   2.00159463E+02  1.57507744E+01  2.49071526E-02  6.38442241E+00
  5    5    5      S    16  --   2.10295076E+02  1.60787041E+01  2.04463092E-01  6.71702573E+00
  6    6    6      S    16  --   2.00525895E+02  1.62231410E+01  4.16650515E-02  6.79786525E+00
  7    7    7      S    16  --   1.71287011E+02  1.57107238E+01 -4.00724405E-01  6.34323680E+00
  8    8    8      S    16  --   1.67681670E+02  1.62342168E+01  2.51375174E-03  6.36909956E+00
  9    9    9      S    16  --   1.94581313E+02  1.59444656E+01 -6.89208377E-04  6.32638769E+00
  10   10   10     S    16  --   1.83713458E+02  1.60387386E+01 -2.05018238E-01  6.35847209E+00
  11   11   11     S    16  --   1.99120843E+02  1.56597067E+01  3.01910020E-01  6.36631455E+00
  12   12   12     S    16  --   1.81131378E+02  1.64030136E+01  8.68747638E-02  6.31468284E+00
  13   13   13     S    16  --   2.11576166E+02  1.65877139E+01  5.86298506E-01  6.81110107E+00
  14   14   14     S    16  --   2.56738185E+02  1.61424485E+01 -1.00936757E+00  6.87475057E+00
  15   15   15     S    16  --   1.83788355E+02  1.58386320E+01 -3.73859619E-01  6.35603466E+00
  16   16   16     S    16  --   1.81661787E+02  1.62009618E+01  6.54554554E-01  6.40004864E+00
  17   17   17     S    16  --   2.40096731E+02  1.63735972E+01 -1.02306599E+00  6.67971572E+00
  18   18   18     S    16  --   2.03052760E+02  1.62944721E+01 -7.63959679E-01  6.81321575E+00
  19   19   19     S    16  --   1.88167217E+02  1.65496552E+01 -4.07392810E-01  6.38784239E+00
  20   20   20     S    16  --   1.83340494E+02  1.62080269E+01  1.28882934E+00  6.36933681E+00
  21   21   21     S    16  --   1.91046528E+02  1.63532454E+01 -2.35063827E-01  6.35940625E+00
  22   22   22     S    16  --   1.80614109E+02  1.73565730E+01  1.56031454E-01  6.73629964E+00
  23   23   23     S    16  --   1.86953094E+02  1.58291750E+01  8.51409949E-01  6.41527339E+00
  24   24   24     S    16  --   1.93212836E+02  1.70926096E+01 -1.21187408E-01  6.71823614E+00
  25   25   25     S    16  --   2.34565410E+02  1.76393414E+01  1.24655654E+00  6.76788669E+00
  26   26   26     S    16  --   2.36846501E+02  1.63956708E+01 -9.53411738E-02  6.87358673E+00
  27   27   27     S    16  --   1.67019381E+02  1.60575689E+01  1.67332051E-01  6.32242069E+00
  28   28   28     S    16  --   1.75913930E+02  1.58126549E+01  1.13046364E-02  6.36571516E+00
  29   29   29     S    16  --   2.02053213E+02  1.60233166E+01  7.63237798E-01  6.71557450E+00
  30   30   30     S    16  --   2.11389537E+02  1.63048514E+01 -4.43927924E-01  6.79186870E+00
  31   31   31     S    16  --   1.60116114E+02  1.58077217E+01 -1.49927431E+00  6.32000775E+00
  32   32   32     S    16  --   1.90436338E+02  1.71600210E+01 -1.46369194E-01  6.41203434E+00
  33   33   33     S    16  --   1.80207397E+02  2.12801760E+01 -6.29299300E-01  6.39688730E+00
  34   34   34     S    16  --   1.79411509E+02  1.59519631E+01  5.26923688E-02  6.37171752E+00
  35   35   35     S    16  --   1.87505335E+02  1.57339621E+01  3.14555875E-01  6.35633119E+00
  36   36   36     S    16  --   1.60263491E+02  1.57126742E+01  3.46311230E-01  6.36589150E+00
  37   37   37     K    19  --   1.44090736E+02  1.73077644E+01  1.79178543E-01  8.17603259E+00
  38   38   38     K    19  --   1.55497242E+02  1.76942863E+01 -1.07011630E-01  8.15141047E+00
  39   39   39     K    19  --   1.48162914E+02  1.74359238E+01 -2.67319923E-01  8.14862267E+00
  40   40   40     K    19  --   1.40230456E+02  1.70700006E+01  9.01928106E-04  8.17561463E+00
  41   41   41     As   33  --   1.49044518E+02  3.06056981E+01 -2.78108742E-02  1.41549826E+01
  42   42   42     As   33  --   1.31961286E+02  3.06173252E+01  1.85226330E-01  1.41718355E+01
  43   43   43     As   33  --   1.43051131E+02  3.04956100E+01 -1.23640155E-01  1.41261678E+01
  44   44   44     As   33  --   1.40647240E+02  3.05041549E+01 -2.41156283E-01  1.41331746E+01
  45   45   45     As   33  --   1.47711736E+02  3.05873968E+01 -6.94349466E-02  1.41746233E+01
  46   46   46     As   33  --   1.61395295E+02  5.52515878E+01  9.64789670E-01  1.41700113E+01
  47   47   47     As   33  --   1.29309866E+02  3.04979975E+01  5.91515667E-01  1.41019003E+01
  48   48   48     As   33  --   1.44570352E+02  3.26962889E+01  3.86412471E-02  1.41681911E+01
  49   49   49     As   33  --   1.64962559E+02  3.05191037E+01 -1.63687106E-01  1.41566396E+01
  50   50   50     As   33  --   1.34896768E+02  3.05382093E+01  2.89497158E-01  1.41618790E+01
  51   51   51     As   33  --   1.34211087E+02  3.05222601E+01  1.22475743E-01  1.41367903E+01
  52   52   52     As   33  --   1.58018564E+02  3.21525571E+01 -3.80281515E-01  1.41896705E+01
  53   53   53     Rb   37  --   2.16417401E+02  3.44979409E+01  4.82432856E-01  8.12967528E+00
  54   54   54     Rb   37  --   1.95897834E+02  3.90281174E+01 -9.96772468E-01  8.16486350E+00
  55   55   55     Rb   37  --   1.97975651E+02  3.44310746E+01  1.56184831E-01  8.15720691E+00
  56   56   56     Rb   37  --   1.93585435E+02  3.45346653E+01  2.12484413E-01  8.15572234E+00
  57   57   57     Ag   47  --   1.66176939E+02  4.70808598E+01 -3.39025953E-01  1.86325488E+01
  58   58   58     Ag   47  --   1.40063135E+02  4.52063193E+01  4.79845143E-01  1.85841566E+01
  59   59   59     Hg   80  --   1.63032329E+02  7.59187421E+01 -5.89569475E-01  1.94104177E+01
  60   60   60     Hg   80  --   1.63049981E+02  7.76322936E+01  1.14376840E+00  1.94557095E+01
------------------------------------------------------------------------------------------------
  Sum                            1.07859448E+04  1.44441330E+03 -2.19479990E-11  5.46000008E+02
```

The error bar is the root of the sum of the squares of the two changes in each element's mean. It covers the settings and the choice between these two functionals, and not the choice of how to divide space.

| Element | First run (e) | Lighter settings (e) | HSE06 (e) | ± |
| --- | --- | --- | --- | --- |
| Rb | +0.847 | +0.849 | +0.848 | 0.002 |
| K | +0.836 | +0.838 | +0.837 | 0.002 |
| Ag | +0.401 | +0.405 | +0.392 | 0.014 |
| Hg | +0.535 | +0.537 | +0.567 | 0.030 |
| As | +0.800 | +0.804 | +0.846 | 0.042 |
| S | -0.506 | -0.508 | -0.523 | 0.015 |

Hirshfeld's rule divides space otherwise. It shares the density at each point among the atoms in proportion to their free, neutral densities, and usually gives smaller charges. Here it was applied to the smooth valence density of the first run.

```
* Integrated atomic properties
# Integrable properties 1 to 4
# Id   cp   ncp   Name  Z   mult     Volume            Pop             Lap          electrons
  1    1    1      S    16  --   1.68629917E+02  1.62677528E+01 -5.15563931E-01  6.24245909E+00
  2    2    2      S    16  --   1.87819058E+02  1.65990950E+01 -3.47822482E-01  6.21342480E+00
  3    3    3      S    16  --   1.51296150E+02  1.58730815E+01 -4.74144085E-01  6.07543601E+00
  4    4    4      S    16  --   1.66461127E+02  1.57065862E+01 -4.25012298E-01  6.07660071E+00
  5    5    5      S    16  --   1.72062732E+02  1.57695314E+01 -4.18677876E-01  6.24345740E+00
  6    6    6      S    16  --   1.58746943E+02  1.58875664E+01 -4.44786319E-01  6.28914443E+00
  7    7    7      S    16  --   1.50992332E+02  1.56017026E+01 -3.69106605E-01  6.06916050E+00
  8    8    8      S    16  --   1.47698363E+02  1.55209697E+01 -4.09109817E-01  6.06887326E+00
  9    9    9      S    16  --   1.70401480E+02  1.57311012E+01 -3.73302076E-01  6.06060985E+00
  10   10   10     S    16  --   1.58635564E+02  1.56559320E+01 -4.24724571E-01  6.05425461E+00
  11   11   11     S    16  --   1.67587443E+02  1.60607696E+01 -4.58073722E-01  6.07072220E+00
  12   12   12     S    16  --   1.62894094E+02  1.64092702E+01 -3.47115711E-01  6.06528568E+00
  13   13   13     S    16  --   1.63714957E+02  1.58903490E+01 -5.43480921E-01  6.26262366E+00
  14   14   14     S    16  --   1.92838623E+02  1.64076708E+01 -7.38627488E-01  6.30270089E+00
  15   15   15     S    16  --   1.59319491E+02  1.57409645E+01 -4.28175686E-01  6.05599465E+00
  16   16   16     S    16  --   1.54847461E+02  1.58645795E+01 -4.57623594E-01  6.08041329E+00
  17   17   17     S    16  --   1.85461641E+02  1.62347973E+01 -3.84402221E-01  6.21304455E+00
  18   18   18     S    16  --   1.59345374E+02  1.72938943E+01 -5.22240416E-01  6.28747930E+00
  19   19   19     S    16  --   1.62447551E+02  1.58347144E+01 -4.47918062E-01  6.07266931E+00
  20   20   20     S    16  --   1.61790250E+02  1.89806158E+01 -4.44144220E-01  6.08683935E+00
  21   21   21     S    16  --   1.64625430E+02  1.58345437E+01 -4.44737432E-01  6.06746571E+00
  22   22   22     S    16  --   1.46954007E+02  1.61990228E+01 -3.26441111E-01  6.24468301E+00
  23   23   23     S    16  --   1.57607701E+02  1.60775985E+01 -4.92620868E-01  6.08266250E+00
  24   24   24     S    16  --   1.57257402E+02  1.60009318E+01 -4.10233480E-01  6.22663367E+00
  25   25   25     S    16  --   1.76955664E+02  1.59856957E+01 -5.00598556E-01  6.24157338E+00
  26   26   26     S    16  --   1.79645547E+02  1.58991765E+01 -7.00139526E-01  6.29854140E+00
  27   27   27     S    16  --   1.49302264E+02  1.60045385E+01 -3.27872100E-01  6.06302192E+00
  28   28   28     S    16  --   1.53571751E+02  1.57433263E+01 -4.33987253E-01  6.06586174E+00
  29   29   29     S    16  --   1.62345993E+02  1.56863095E+01 -4.31824466E-01  6.22645967E+00
  30   30   30     S    16  --   1.65724301E+02  1.60823687E+01 -5.11507972E-01  6.26858855E+00
  31   31   31     S    16  --   1.43796258E+02  1.58766215E+01 -3.42321817E-01  6.05670408E+00
  32   32   32     S    16  --   1.60408271E+02  1.60013752E+01 -4.81558005E-01  6.07634178E+00
  33   33   33     S    16  --   1.53864602E+02  1.60641041E+01 -4.90564240E-01  6.06937051E+00
  34   34   34     S    16  --   1.55804873E+02  1.57683696E+01 -4.19579610E-01  6.07073228E+00
  35   35   35     S    16  --   1.60637965E+02  1.72567568E+01 -3.80501263E-01  6.07351331E+00
  36   36   36     S    16  --   1.43099689E+02  1.61431208E+01 -3.82130465E-01  6.07794605E+00
  37   37   37     K    19  --   2.31202790E+02  1.88288643E+01  1.32979085E+00  8.84571017E+00
  38   38   38     K    19  --   2.56022914E+02  1.93177029E+01  1.40321670E+00  8.82557382E+00
  39   39   39     K    19  --   2.40412887E+02  1.81196664E+01  1.49389554E+00  8.85562697E+00
  40   40   40     K    19  --   2.25913967E+02  1.82466199E+01  1.31498275E+00  8.85302267E+00
  41   41   41     As   33  --   1.85839185E+02  3.27762165E+01  5.86754526E-01  1.47793138E+01
  42   42   42     As   33  --   1.63693476E+02  3.16278178E+01  5.85799362E-01  1.47920039E+01
  43   43   43     As   33  --   1.72267490E+02  3.25123292E+01  5.88204829E-01  1.47620002E+01
  44   44   44     As   33  --   1.73537654E+02  3.15436973E+01  5.63745641E-01  1.47551619E+01
  45   45   45     As   33  --   1.77352074E+02  3.18612433E+01  4.39371964E-01  1.47694532E+01
  46   46   46     As   33  --   1.90030104E+02  3.80859017E+01  5.04207352E-01  1.47823069E+01
  47   47   47     As   33  --   1.65104253E+02  3.14657120E+01  6.81391376E-01  1.47582397E+01
  48   48   48     As   33  --   1.72001467E+02  3.14923840E+01  4.53698891E-01  1.47643302E+01
  49   49   49     As   33  --   1.93309899E+02  3.23982258E+01  4.03443049E-01  1.47433691E+01
  50   50   50     As   33  --   1.64994149E+02  3.38062172E+01  5.30775329E-01  1.47818607E+01
  51   51   51     As   33  --   1.67017246E+02  3.25182162E+01  5.76105854E-01  1.47646201E+01
  52   52   52     As   33  --   1.87574799E+02  3.15574108E+01  4.37819536E-01  1.47572549E+01
  53   53   53     Rb   37  --   3.38040689E+02  3.53243903E+01  1.49864449E+00  8.80234166E+00
  54   54   54     Rb   37  --   2.81086939E+02  3.52170527E+01  1.41191566E+00  8.82068779E+00
  55   55   55     Rb   37  --   2.90195541E+02  3.54941909E+01  1.42602312E+00  8.81159935E+00
  56   56   56     Rb   37  --   2.82970498E+02  3.55959961E+01  1.49172986E+00  8.83324778E+00
  57   57   57     Ag   47  --   1.80089455E+02  4.81517974E+01 -4.23845955E-01  1.88271536E+01
  58   58   58     Ag   47  --   1.57927103E+02  4.51512573E+01 -3.17810007E-01  1.88378112E+01
  59   59   59     Hg   80  --   1.79565674E+02  7.90181798E+01 -3.89613789E-01  1.96721998E+01
  60   60   60     Hg   80  --   1.75202264E+02  7.60063392E+01 -5.39576657E-01  1.97038189E+01
------------------------------------------------------------------------------------------------
  Sum                            1.07859448E+04  1.43607223E+03  6.61867228E-11  5.46000001E+02
```

critic2 took 36.7 s, reading the grids included, with 16 threads (Intel(R) Xeon(R) Processor).

| Element | Valence | Mean N | Hirshfeld charge (e) | Bader charge (e) |
| --- | --- | --- | --- | --- |
| Rb | 9 | 8.817 | +0.183 | +0.847 |
| K | 9 | 8.845 | +0.155 | +0.836 |
| Ag | 19 | 18.833 | +0.167 | +0.401 |
| Hg | 20 | 19.688 | +0.312 | +0.535 |
| As | 15 | 14.768 | +0.232 | +0.800 |
| S | 6 | 6.142 | -0.142 | -0.506 |

The nominal charges are oxidation states that were assumed with the composition, and not calculated, so they need not be this structure's. Against them the mean Bader charges are Rb +0.85 for +1 (85%), K +0.84 for +1 (84%), Ag +0.40 for +1 (40%), Hg +0.53 for +1 (53%), As +0.80 for +5 (16%) and S -0.51 for -2 (25%).

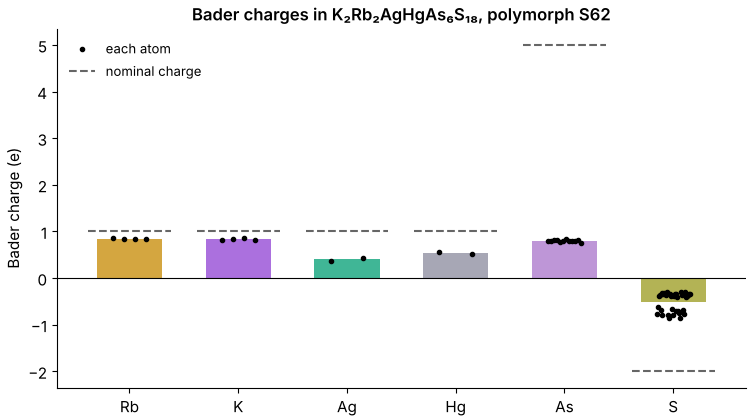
The Bader charge of each atom (dots) and each element's mean (bars), with the assumed nominal charges (dashed).

Neighbours are pairs with no third atom in the sphere that they span, and within 1.2 times either atom's nearest distance, with each distance scaled by the two covalent radii. A contact with under a fifth of the density of the densest one between the same elements is left out, as is one whose line dips twice. Along each pair's straight line the density of all electrons was interpolated, and its least value found. That lies close to the bond critical point of an unbent bond. It is low where closed shells touch, and higher where electrons are shared. Its place divides the distance into two radii.

| Pair | Distance (Å) | In the cell | Least density (e/Å³) | First radius (Å) | Second radius (Å) |
| --- | --- | --- | --- | --- | --- |
| S10–S12 | 2.054 | 1 | 1.018 | 1.03 | 1.03 |
| S15–S23 | 2.054 | 1 | 1.017 | 1.03 | 1.03 |
| S4–S9 | 2.055 | 1 | 1.015 | 1.03 | 1.03 |
| S11–S3 | 2.055 | 1 | 1.014 | 1.03 | 1.03 |
| S16–S21 | 2.057 | 1 | 1.012 | 1.03 | 1.03 |
| S19–S20 | 2.057 | 1 | 1.010 | 1.03 | 1.03 |
| S28–S33 | 2.057 | 1 | 1.013 | 1.03 | 1.03 |
| S31–S32 | 2.057 | 1 | 1.011 | 1.03 | 1.03 |
| S34–S36 | 2.057 | 1 | 1.016 | 1.03 | 1.03 |
| S27–S35 | 2.060 | 1 | 1.006 | 1.03 | 1.03 |
| S7–S8 | 2.061 | 1 | 1.006 | 1.03 | 1.03 |
| As9–S26 | 2.147 | 1 | 0.861 | 0.99 | 1.16 |
| As5–S14 | 2.152 | 1 | 0.862 | 0.99 | 1.16 |
| As2–S6 | 2.174 | 1 | 0.831 | 1.04 | 1.13 |
| As8–S13 | 2.175 | 1 | 0.837 | 1.04 | 1.13 |
| As12–S25 | 2.188 | 1 | 0.820 | 1.05 | 1.14 |
| As6–S18 | 2.189 | 1 | 0.813 | 1.01 | 1.18 |
| As10–S30 | 2.191 | 1 | 0.815 | 1.05 | 1.14 |
| As1–S2 | 2.198 | 1 | 0.804 | 1.01 | 1.19 |
| As4–S1 | 2.205 | 1 | 0.793 | 1.01 | 1.19 |
| As3–S5 | 2.216 | 1 | 0.779 | 1.04 | 1.17 |
| As7–S17 | 2.232 | 1 | 0.759 | 1.05 | 1.18 |
| As11–S29 | 2.249 | 1 | 0.740 | 1.08 | 1.17 |
| As11–S24 | 2.270 | 1 | 0.710 | 1.09 | 1.18 |
| As6–S22 | 2.274 | 1 | 0.700 | 1.07 | 1.21 |
| As7–S12 | 2.294 | 1 | 0.701 | 1.08 | 1.22 |
| As10–S7 | 2.295 | 1 | 0.696 | 1.08 | 1.22 |
| As3–S36 | 2.298 | 1 | 0.692 | 1.08 | 1.22 |
| As8–S15 | 2.299 | 1 | 0.689 | 1.08 | 1.22 |
| As12–S27 | 2.302 | 1 | 0.683 | 1.08 | 1.22 |
| As8–S28 | 2.311 | 1 | 0.674 | 1.09 | 1.22 |
| As1–S35 | 2.313 | 1 | 0.671 | 1.09 | 1.23 |
| As1–S9 | 2.315 | 1 | 0.672 | 1.09 | 1.23 |
| As10–S34 | 2.315 | 1 | 0.669 | 1.09 | 1.23 |
| As12–S4 | 2.316 | 1 | 0.670 | 1.09 | 1.23 |
| As2–S10 | 2.320 | 1 | 0.666 | 1.09 | 1.23 |
| As4–S16 | 2.320 | 1 | 0.663 | 1.09 | 1.23 |
| As11–S32 | 2.320 | 1 | 0.662 | 1.09 | 1.23 |
| As4–S3 | 2.326 | 1 | 0.655 | 1.09 | 1.23 |
| As9–S33 | 2.330 | 1 | 0.649 | 1.10 | 1.23 |
| As5–S11 | 2.335 | 1 | 0.643 | 1.10 | 1.24 |
| As7–S20 | 2.335 | 1 | 0.647 | 1.10 | 1.24 |
| As3–S8 | 2.336 | 1 | 0.646 | 1.10 | 1.24 |
| As5–S21 | 2.336 | 1 | 0.643 | 1.10 | 1.24 |
| As9–S23 | 2.337 | 1 | 0.638 | 1.10 | 1.24 |
| As2–S19 | 2.345 | 1 | 0.632 | 1.10 | 1.24 |
| As6–S31 | 2.351 | 1 | 0.618 | 1.10 | 1.25 |
| Hg2–S24 | 2.442 | 1 | 0.567 | 1.25 | 1.20 |
| Hg2–S17 | 2.462 | 1 | 0.547 | 1.23 | 1.23 |
| Hg1–S29 | 2.510 | 1 | 0.491 | 1.25 | 1.25 |
| Hg1–S2 | 2.538 | 1 | 0.470 | 1.27 | 1.27 |
| Hg2–S22 | 2.543 | 1 | 0.465 | 1.27 | 1.27 |
| Hg1–S5 | 2.582 | 1 | 0.430 | 1.29 | 1.29 |
| Ag1–S1 | 2.466 | 1 | 0.459 | 1.21 | 1.26 |
| Ag1–S25 | 2.517 | 1 | 0.421 | 1.23 | 1.28 |
| Ag1–S6 | 2.555 | 1 | 0.370 | 1.25 | 1.30 |
| Ag2–S30 | 2.576 | 1 | 0.370 | 1.26 | 1.31 |
| Ag2–S13 | 2.578 | 1 | 0.365 | 1.26 | 1.31 |
| Ag2–S18 | 2.597 | 1 | 0.343 | 1.27 | 1.32 |
| Ag2–S22 | 2.614 | 1 | 0.330 | 1.28 | 1.33 |
| K1–S6 | 3.023 | 1 | 0.124 | 1.39 | 1.63 |
| K1–S13 | 3.109 | 1 | 0.101 | 1.43 | 1.68 |
| K4–S23 | 3.127 | 1 | 0.088 | 1.47 | 1.66 |
| K2–S7 | 3.154 | 1 | 0.088 | 1.45 | 1.70 |
| K3–S26 | 3.158 | 1 | 0.076 | 1.48 | 1.67 |
| K4–S24 | 3.161 | 1 | 0.090 | 1.45 | 1.71 |
| K4–S26 | 3.183 | 1 | 0.088 | 1.46 | 1.72 |
| K3–S24 | 3.186 | 1 | 0.084 | 1.47 | 1.72 |
| K1–S3 | 3.197 | 1 | 0.068 | 1.50 | 1.69 |
| K4–S29 | 3.200 | 1 | 0.077 | 1.47 | 1.73 |
| K1–S16 | 3.222 | 1 | 0.072 | 1.51 | 1.71 |
| K2–S4 | 3.255 | 1 | 0.062 | 1.53 | 1.73 |
| K3–S5 | 3.269 | 1 | 0.076 | 1.50 | 1.77 |
| K1–S1 | 3.270 | 1 | 0.071 | 1.50 | 1.77 |
| K4–S14 | 3.279 | 1 | 0.073 | 1.51 | 1.77 |
| K4–S32 | 3.287 | 1 | 0.058 | 1.54 | 1.74 |
| K2–S30 | 3.325 | 1 | 0.065 | 1.53 | 1.80 |
| K1–S10 | 3.338 | 1 | 0.057 | 1.54 | 1.80 |
| K4–S33 | 3.367 | 1 | 0.048 | 1.58 | 1.78 |
| K2–S6 | 3.406 | 1 | 0.050 | 1.57 | 1.84 |
| K2–S25 | 3.427 | 1 | 0.055 | 1.54 | 1.88 |
| K3–S8 | 3.448 | 1 | 0.048 | 1.59 | 1.86 |
| K3–S9 | 3.493 | 1 | 0.039 | 1.61 | 1.89 |
| K3–S29 | 3.519 | 1 | 0.047 | 1.58 | 1.94 |
| K1–S19 | 3.520 | 1 | 0.042 | 1.62 | 1.90 |
| K3–S32 | 3.539 | 1 | 0.040 | 1.63 | 1.91 |
| K3–S29 | 3.606 | 1 | 0.039 | 1.62 | 1.98 |
| K2–S1 | 3.610 | 1 | 0.041 | 1.62 | 1.99 |
| K3–S36 | 3.717 | 1 | 0.029 | 1.67 | 2.04 |
| Rb2–S18 | 3.206 | 1 | 0.102 | 1.54 | 1.67 |
| Rb4–S34 | 3.301 | 1 | 0.084 | 1.58 | 1.72 |
| Rb4–S22 | 3.334 | 1 | 0.078 | 1.60 | 1.73 |
| Rb1–S20 | 3.379 | 1 | 0.068 | 1.62 | 1.76 |
| Rb2–S13 | 3.385 | 1 | 0.077 | 1.62 | 1.76 |
| Rb4–S15 | 3.419 | 1 | 0.063 | 1.68 | 1.74 |
| Rb3–S11 | 3.432 | 1 | 0.065 | 1.65 | 1.78 |
| Rb1–S5 | 3.435 | 1 | 0.062 | 1.65 | 1.79 |
| Rb2–S1 | 3.447 | 1 | 0.069 | 1.65 | 1.79 |
| Rb2–S28 | 3.469 | 1 | 0.060 | 1.67 | 1.80 |
| Rb4–S18 | 3.471 | 1 | 0.066 | 1.67 | 1.80 |
| Rb4–S28 | 3.477 | 1 | 0.056 | 1.67 | 1.81 |
| Rb2–S19 | 3.487 | 1 | 0.056 | 1.67 | 1.81 |
| Rb3–S23 | 3.511 | 1 | 0.059 | 1.69 | 1.83 |
| Rb1–S14 | 3.513 | 1 | 0.061 | 1.69 | 1.83 |
| Rb3–S26 | 3.532 | 1 | 0.060 | 1.66 | 1.87 |
| Rb4–S30 | 3.543 | 1 | 0.057 | 1.70 | 1.84 |
| Rb3–S24 | 3.556 | 1 | 0.048 | 1.71 | 1.85 |
| Rb2–S3 | 3.557 | 1 | 0.053 | 1.71 | 1.85 |
| Rb3–S33 | 3.574 | 1 | 0.052 | 1.72 | 1.86 |
| Rb3–S17 | 3.583 | 1 | 0.043 | 1.76 | 1.83 |
| Rb2–S16 | 3.596 | 1 | 0.050 | 1.73 | 1.87 |
| Rb1–S21 | 3.612 | 1 | 0.045 | 1.73 | 1.88 |
| Rb4–S30 | 3.644 | 1 | 0.048 | 1.71 | 1.93 |
| Rb3–S14 | 3.649 | 1 | 0.048 | 1.72 | 1.93 |
| Rb1–S11 | 3.651 | 1 | 0.041 | 1.75 | 1.90 |
| Rb1–S12 | 3.671 | 1 | 0.036 | 1.76 | 1.91 |
| Rb3–S14 | 3.675 | 1 | 0.046 | 1.73 | 1.95 |
| Rb4–S25 | 3.684 | 1 | 0.039 | 1.77 | 1.92 |
| Rb1–S2 | 3.835 | 1 | 0.033 | 1.80 | 2.03 |
| Rb3–Hg2 | 3.609 | 1 | 0.054 | 1.70 | 1.91 |
| K2–Ag1 | 3.378 | 1 | 0.052 | 1.59 | 1.79 |
| K1–Ag1 | 3.681 | 1 | 0.039 | 1.69 | 1.99 |
| K4–As12 | 3.613 | 1 | 0.041 | 1.63 | 1.99 |
| K4–As11 | 3.731 | 1 | 0.046 | 1.64 | 2.09 |
| K3–Hg1 | 3.785 | 1 | 0.034 | 1.70 | 2.08 |
| Rb4–Ag2 | 4.099 | 1 | 0.027 | 1.93 | 2.17 |
| Rb4–Ag2 | 4.159 | 1 | 0.027 | 1.91 | 2.25 |
| K1–Rb2 | 4.179 | 1 | 0.011 | 2.01 | 2.17 |
| K1–Rb2 | 4.259 | 1 | 0.013 | 2.04 | 2.21 |
| K4–Rb3 | 4.298 | 1 | 0.012 | 2.06 | 2.23 |
| K4–Rb3 | 4.353 | 1 | 0.013 | 2.13 | 2.22 |

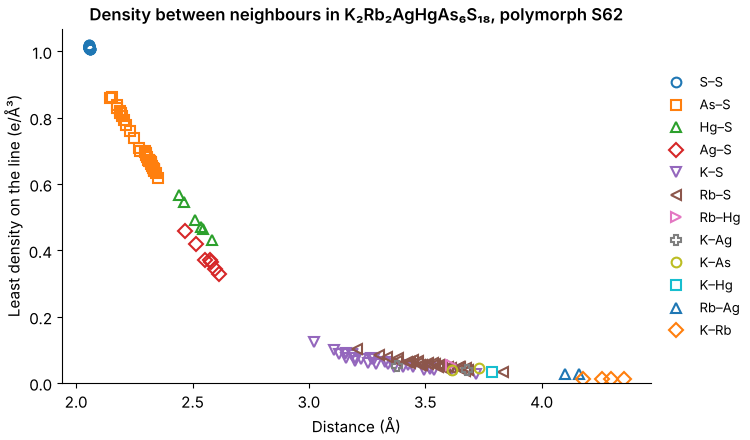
The least electron density on the straight line between each pair of neighbours, against their distance.

This is the density in e/Å³ along the densest contact of each pair of elements, against the share of the way from the first atom to the second.

| Share | S–S, 2.05 Å | As–S, 2.15 Å | Hg–S, 2.44 Å | Ag–S, 2.47 Å | K–S, 3.02 Å | Rb–S, 3.21 Å | Rb–Hg, 3.61 Å | K–Ag, 3.38 Å | K–As, 3.73 Å | K–Hg, 3.79 Å | Rb–Ag, 4.16 Å | K–Rb, 4.26 Å |
| --- | --- | --- | --- | --- | --- | --- | --- | --- | --- | --- | --- | --- |
| 0.15 | 15.1 | 39.6 | 34 | 19 | 4.24 | 5.65 | 3.75 | 3.75 | 3.24 | 3.17 | 2.64 | 2.46 |
| 0.20 | 3.88 | 12.7 | 14.2 | 11.6 | 2.77 | 2.47 | 1.88 | 2.11 | 1.53 | 1.46 | 1.24 | 0.921 |
| 0.25 | 1.71 | 4.23 | 6.85 | 5.69 | 1.46 | 1.39 | 0.939 | 0.955 | 0.605 | 0.566 | 0.512 | 0.302 |
| 0.30 | 1.33 | 1.83 | 3.2 | 2.59 | 0.688 | 0.72 | 0.427 | 0.401 | 0.228 | 0.209 | 0.195 | 0.0988 |
| 0.35 | 1.2 | 1.14 | 1.59 | 1.24 | 0.323 | 0.354 | 0.189 | 0.169 | 0.0943 | 0.0822 | 0.0769 | 0.0364 |
| 0.40 | 1.1 | 0.928 | 0.912 | 0.692 | 0.171 | 0.181 | 0.0905 | 0.0802 | 0.0524 | 0.0416 | 0.0373 | 0.0183 |
| 0.45 | 1.04 | 0.863 | 0.643 | 0.493 | 0.125 | 0.113 | 0.0572 | 0.0533 | 0.0459 | 0.0335 | 0.0275 | 0.0135 |
| 0.50 | 1.02 | 0.868 | 0.567 | 0.461 | 0.138 | 0.104 | 0.0571 | 0.0559 | 0.0554 | 0.0401 | 0.0294 | 0.0131 |
| 0.55 | 1.04 | 0.912 | 0.603 | 0.524 | 0.193 | 0.139 | 0.0816 | 0.0811 | 0.0768 | 0.0596 | 0.0388 | 0.0164 |
| 0.60 | 1.1 | 1 | 0.716 | 0.66 | 0.296 | 0.217 | 0.14 | 0.14 | 0.114 | 0.101 | 0.0578 | 0.028 |
| 0.65 | 1.19 | 1.12 | 0.887 | 0.858 | 0.467 | 0.359 | 0.262 | 0.269 | 0.174 | 0.19 | 0.0982 | 0.0645 |
| 0.70 | 1.32 | 1.25 | 1.1 | 1.1 | 0.719 | 0.592 | 0.546 | 0.583 | 0.275 | 0.402 | 0.197 | 0.171 |
| 0.75 | 1.7 | 1.53 | 1.33 | 1.35 | 1.04 | 0.917 | 1.28 | 1.44 | 0.45 | 0.988 | 0.486 | 0.46 |
| 0.80 | 3.87 | 3.11 | 1.96 | 1.93 | 1.38 | 1.28 | 3.5 | 3.99 | 0.901 | 2.83 | 1.51 | 1.15 |
| 0.85 | 15.1 | 12.3 | 6.7 | 6.37 | 2.53 | 2.08 | 10.2 | 10.7 | 3.39 | 8.86 | 5.47 | 2.5 |

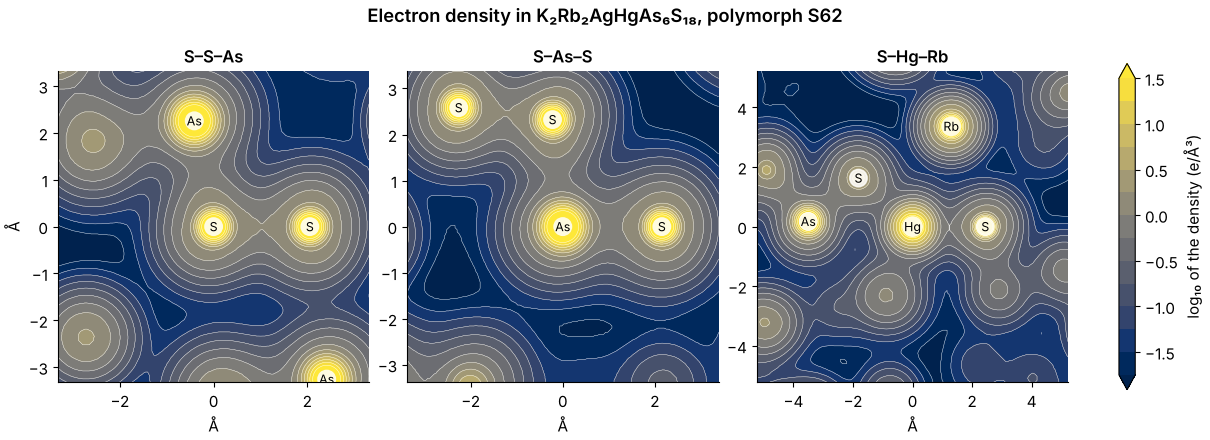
The density of all electrons in planes through S–S–As, S–As–S and S–Hg–Rb, with contours a quarter of a decade apart. Atoms within 0.35 Å of a plane are labelled.

The electron localisation function, ELF, is near 1 where electrons pair, 0.5 in a uniform gas, and near 0 between closed shells. It was found from the smooth valence orbitals on a grid of 48×90×96 points, so it is only qualitative near a nucleus, and means nothing inside the cores. These are its values along the same lines.

| Share | S–S | As–S | Hg–S | Ag–S | K–S | Rb–S | Rb–Hg | K–Ag | K–As | K–Hg | Rb–Ag | K–Rb |
| --- | --- | --- | --- | --- | --- | --- | --- | --- | --- | --- | --- | --- |
| 0.25 | 0.56 | 0.55 | 0.56 | 0.59 | 0.86 | 0.89 | 0.88 | 0.84 | 0.78 | 0.79 | 0.82 | 0.68 |
| 0.30 | 0.71 | 0.65 | 0.47 | 0.47 | 0.75 | 0.84 | 0.79 | 0.71 | 0.46 | 0.51 | 0.57 | 0.27 |
| 0.35 | 0.78 | 0.71 | 0.35 | 0.31 | 0.42 | 0.64 | 0.49 | 0.35 | 0.08 | 0.11 | 0.15 | 0.04 |
| 0.40 | 0.81 | 0.74 | 0.26 | 0.18 | 0.11 | 0.24 | 0.12 | 0.07 | 0.02 | 0.02 | 0.02 | 0.01 |
| 0.45 | 0.82 | 0.75 | 0.25 | 0.17 | 0.05 | 0.06 | 0.03 | 0.02 | 0.02 | 0.02 | 0.01 | 0.01 |
| 0.50 | 0.82 | 0.77 | 0.36 | 0.30 | 0.16 | 0.07 | 0.04 | 0.04 | 0.04 | 0.04 | 0.03 | 0.01 |
| 0.55 | 0.82 | 0.78 | 0.58 | 0.56 | 0.51 | 0.31 | 0.16 | 0.12 | 0.09 | 0.10 | 0.05 | 0.01 |
| 0.60 | 0.81 | 0.79 | 0.76 | 0.78 | 0.79 | 0.70 | 0.31 | 0.20 | 0.15 | 0.18 | 0.09 | 0.03 |
| 0.65 | 0.77 | 0.76 | 0.84 | 0.86 | 0.87 | 0.86 | 0.36 | 0.26 | 0.25 | 0.25 | 0.12 | 0.18 |
| 0.70 | 0.69 | 0.69 | 0.84 | 0.87 | 0.89 | 0.90 | 0.39 | 0.33 | 0.34 | 0.30 | 0.17 | 0.58 |
| 0.75 | 0.54 | 0.55 | 0.79 | 0.83 | 0.89 | 0.91 | 0.44 | 0.45 | 0.43 | 0.39 | 0.27 | 0.81 |

| Pair | Mean ELF where the density is least |
| --- | --- |
| S–S | 0.82 |
| As–S | 0.74 |
| Hg–S | 0.34 |
| Ag–S | 0.22 |
| K–S | 0.03 |
| Rb–S | 0.03 |
| Rb–Hg | 0.03 |
| K–Ag | 0.02 |
| K–As | 0.02 |
| K–Hg | 0.02 |
| Rb–Ag | 0.02 |
| K–Rb | 0.01 |

Its maxima above 0.6 that lie over 0.45 Å from every nucleus mark bonding pairs, lone pairs, or the closed outer shell of an anion or a cation. One this close to a heavy atom can lie inside its core. In a void with almost no density the function is unreliable. Those over 0.5 Å beyond the nearest atom's covalent radius aren't listed. This is the highest beside each site.

| Nearest site | ELF | Fractional position | Distance (Å) | Next nearest | Its distance (Å) |
| --- | --- | --- | --- | --- | --- |
| S27 | 0.95 | 0.208 0.989 0.146 | 0.85 | S35 | 2.45 |
| S34 | 0.95 | 0.125 0.378 0.312 | 0.84 | S36 | 2.43 |
| S31 | 0.95 | 0.208 0.500 0.458 | 0.83 | S32 | 2.45 |
| S11 | 0.95 | 0.438 0.922 0.729 | 0.89 | S3 | 2.41 |
| S7 | 0.95 | 0.625 0.367 0.219 | 0.86 | K2 | 2.35 |
| S12 | 0.95 | 0.521 0.578 0.896 | 0.91 | S10 | 2.47 |
| S35 | 0.95 | 0.104 0.856 0.021 | 0.91 | S27 | 2.48 |
| S16 | 0.95 | 0.875 0.056 0.906 | 0.87 | S21 | 2.39 |
| S3 | 0.95 | 0.542 0.044 0.854 | 0.88 | S11 | 2.43 |
| S21 | 0.95 | 0.771 0.933 0.781 | 0.85 | S16 | 2.45 |
| S4 | 0.95 | 0.562 0.033 0.188 | 0.85 | S9 | 2.48 |
| S33 | 0.95 | 0.125 0.044 0.479 | 0.90 | S28 | 2.41 |
| S23 | 0.95 | 0.792 0.011 0.427 | 0.90 | S15 | 2.44 |
| S8 | 0.95 | 0.562 0.567 0.208 | 0.83 | S7 | 2.44 |
| S9 | 0.95 | 0.625 0.856 0.156 | 0.84 | S4 | 2.39 |
| S28 | 0.95 | 0.250 0.156 0.615 | 0.83 | S33 | 2.45 |
| S36 | 0.95 | 0.167 0.544 0.250 | 0.89 | S34 | 2.41 |
| S10 | 0.95 | 0.500 0.378 0.896 | 0.84 | S12 | 2.39 |
| S20 | 0.95 | 0.938 0.567 0.854 | 0.87 | S19 | 2.53 |
| S32 | 0.95 | 0.146 0.700 0.469 | 0.87 | S31 | 2.49 |
| S19 | 0.95 | 0.104 0.411 0.917 | 0.91 | S20 | 2.40 |
| S15 | 0.95 | 0.750 0.178 0.510 | 0.85 | S23 | 2.51 |
| S5 | 0.93 | 0.208 0.622 0.990 | 0.86 | As3 | 2.64 |
| S2 | 0.93 | 0.750 0.722 0.917 | 0.84 | As1 | 2.57 |
| S24 | 0.93 | 0.562 0.689 0.385 | 0.86 | K3 | 2.47 |
| As6 | 0.93 | 0.104 0.600 0.667 | 1.37 | S20 | 3.05 |
| S17 | 0.93 | 0.708 0.667 0.729 | 0.88 | As7 | 2.60 |
| S29 | 0.93 | 0.771 0.744 0.240 | 0.83 | As11 | 2.55 |
| As12 | 0.93 | 0.938 0.944 0.292 | 1.30 | K4 | 2.33 |
| As9 | 0.93 | 0.417 0.100 0.333 | 1.25 | K2 | 2.81 |
| S22 | 0.93 | 0.854 0.444 0.490 | 0.87 | Rb4 | 2.66 |
| S25 | 0.93 | 0.062 0.156 0.292 | 0.86 | As12 | 2.52 |
| S1 | 0.92 | 0.229 0.222 0.938 | 0.87 | Rb2 | 2.70 |
| As8 | 0.92 | 0.625 0.033 0.667 | 1.29 | S15 | 2.86 |
| S13 | 0.92 | 0.604 0.256 0.750 | 0.85 | K1 | 2.47 |
| S30 | 0.92 | 0.417 0.267 0.396 | 0.89 | As10 | 2.58 |
| S18 | 0.92 | 0.271 0.389 0.698 | 0.91 | As6 | 2.58 |
| S6 | 0.92 | 0.833 0.333 0.135 | 0.86 | As2 | 2.53 |
| As5 | 0.92 | 0.042 0.022 0.656 | 1.21 | S15 | 2.88 |
| S26 | 0.92 | 0.375 0.889 0.302 | 0.84 | As9 | 2.52 |
| S14 | 0.92 | 0.042 0.778 0.677 | 0.88 | As5 | 2.55 |
| As1 | 0.92 | 0.688 0.944 0.948 | 1.25 | S21 | 2.76 |
| As3 | 0.91 | 0.271 0.400 0.073 | 1.33 | S10 | 2.87 |
| As10 | 0.90 | 0.479 0.511 0.375 | 1.21 | S31 | 2.59 |
| As4 | 0.90 | 0.292 0.967 0.979 | 1.24 | S27 | 2.69 |
| As11 | 0.90 | 0.854 0.556 0.333 | 0.99 | S7 | 2.70 |
| As2 | 0.90 | 0.833 0.500 0.031 | 0.92 | Hg1 | 2.69 |
| Rb4 | 0.90 | 0.000 0.289 0.490 | 0.76 | S15 | 2.92 |
| Rb2 | 0.90 | 0.083 0.256 0.719 | 0.75 | S18 | 2.84 |
| Rb1 | 0.90 | 0.042 0.711 0.823 | 0.75 | S20 | 2.97 |
| Rb3 | 0.90 | 0.417 0.856 0.562 | 0.75 | S33 | 3.02 |
| As7 | 0.89 | 0.625 0.444 0.719 | 0.91 | Ag2 | 2.56 |
| K1 | 0.88 | 0.667 0.200 0.948 | 0.68 | S6 | 2.73 |
| K2 | 0.88 | 0.583 0.222 0.240 | 0.67 | S30 | 2.89 |
| K4 | 0.88 | 0.021 0.822 0.417 | 0.66 | S32 | 2.65 |
| K3 | 0.88 | 0.354 0.678 0.250 | 0.66 | S8 | 3.10 |
| Ag2 | 0.62 | 0.521 0.378 0.583 | 0.52 | S18 | 2.16 |
| Ag1 | 0.62 | 0.083 0.178 0.125 | 0.51 | S25 | 2.10 |
| Hg2 | 0.61 | 0.688 0.589 0.542 | 0.48 | S22 | 2.08 |
| Hg1 | 0.61 | 0.854 0.678 0.073 | 0.49 | S2 | 2.07 |

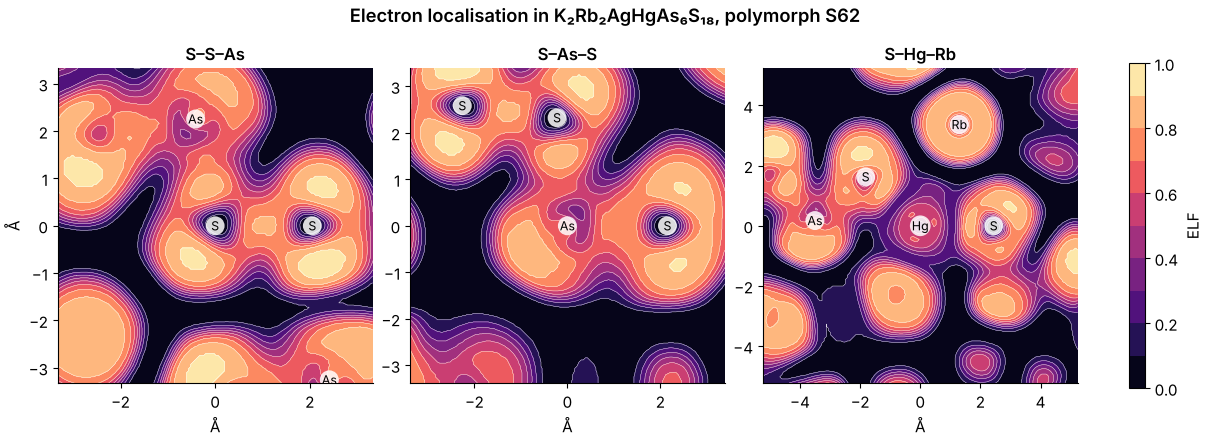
The electron localisation function of the valence electrons in planes through S–S–As, S–As–S and S–Hg–Rb. Atoms within 0.35 Å of a plane are labelled, and values inside their cores mean nothing. Any specks or ragged edges where the density is low are numerical noise.

VASP averages an electron's electrostatic energy in the smooth density over a small sphere round each nucleus. Between atoms of one element, a lower energy tends to bind the core electrons more tightly. It isn't a core level, which also feels exchange and correlation, and the true shape of the atom's own shells inside its sphere. So calculated core levels can split by more or less. These are VASP's values in eV, with the atoms in order of atomic number.

```
 average (electrostatic) potential at core
       1-141.7673       2-141.7929       3-142.8354       4-142.6704       5-141.7181
       6-141.1755       7-142.4391       8-142.6752       9-142.6096      10-142.5737
      11-142.7950      12-142.4350      13-141.4175      14-141.1621      15-142.5987
      16-142.7744      17-141.7739      18-141.0002      19-142.4562      20-142.3285
      21-142.6679      22-141.3924      23-142.6166      24-141.6713      25-141.5813
      26-141.0705      27-142.7159      28-142.6340      29-141.7003      30-141.2087
      31-142.5593      32-142.4969      33-142.6351      34-142.4982      35-142.7218
      36-142.5418      37 -83.5823      38 -83.7430      39 -83.4665      40 -83.4221
      41 -39.8385      42 -39.6906      43 -39.8684      44 -40.0386      45 -39.7852
      46 -39.4477      47 -39.6855      48 -39.8368      49 -39.7845      50 -39.5336
      51 -39.7588      52 -39.8593      53 -58.4566      54 -58.2245      55 -58.4702
      56 -58.0086      57 -96.2385      58 -95.6551      59 -98.2018      60 -98.0845
```

| Site | Energy at the core (eV) | Below the element's mean (eV) | Madelung potential of the Bader charges (V) | Of the nominal charges (V) |
| --- | --- | --- | --- | --- |
| K1 | -83.582 | +0.03 | -5.43 | -10.41 |
| K2 | -83.743 | +0.19 | -5.75 | -8.84 |
| K3 | -83.466 | -0.09 | -6.36 | -13.61 |
| K4 | -83.422 | -0.13 | -5.60 | -8.75 |
| Rb1 | -58.457 | +0.17 | -5.79 | -11.97 |
| Rb2 | -58.224 | -0.07 | -5.35 | -9.60 |
| Rb3 | -58.470 | +0.18 | -5.00 | -8.79 |
| Rb4 | -58.009 | -0.28 | -6.28 | -10.10 |
| Ag1 | -96.239 | +0.29 | -4.35 | -12.19 |
| Ag2 | -95.655 | -0.29 | -5.43 | -7.43 |
| Hg1 | -98.202 | +0.06 | -5.46 | -14.52 |
| Hg2 | -98.085 | -0.06 | -4.89 | -6.43 |
| As1 | -39.839 | +0.08 | -6.83 | -41.54 |
| As2 | -39.691 | -0.07 | -7.38 | -38.51 |
| As3 | -39.868 | +0.11 | -7.33 | -38.25 |
| As4 | -40.039 | +0.28 | -6.67 | -39.01 |
| As5 | -39.785 | +0.02 | -6.21 | -37.47 |
| As6 | -39.448 | -0.31 | -7.57 | -32.80 |
| As7 | -39.685 | -0.08 | -7.74 | -36.21 |
| As8 | -39.837 | +0.08 | -6.55 | -37.83 |
| As9 | -39.785 | +0.02 | -7.07 | -35.98 |
| As10 | -39.534 | -0.23 | -7.12 | -36.58 |
| As11 | -39.759 | 0.00 | -7.54 | -37.79 |
| As12 | -39.859 | +0.10 | -6.52 | -36.51 |
| S1 | -141.767 | -0.39 | +6.95 | +18.92 |
| S2 | -141.793 | -0.37 | +4.76 | +14.52 |
| S3 | -142.835 | +0.68 | +4.15 | +17.75 |
| S4 | -142.670 | +0.51 | +3.03 | +16.63 |
| S5 | -141.718 | -0.44 | +5.64 | +15.66 |
| S6 | -141.175 | -0.98 | +5.84 | +17.82 |
| S7 | -142.439 | +0.28 | +2.05 | +15.76 |
| S8 | -142.675 | +0.52 | +2.64 | +17.27 |
| S9 | -142.610 | +0.45 | +1.95 | +11.83 |
| S10 | -142.574 | +0.42 | +2.08 | +14.41 |
| S11 | -142.795 | +0.64 | +3.40 | +16.14 |
| S12 | -142.435 | +0.28 | +1.22 | +12.48 |
| S13 | -141.417 | -0.74 | +6.83 | +21.48 |
| S14 | -141.162 | -1.00 | +7.35 | +20.19 |
| S15 | -142.599 | +0.44 | +2.38 | +15.05 |
| S16 | -142.774 | +0.62 | +3.94 | +17.02 |
| S17 | -141.774 | -0.38 | +5.42 | +20.40 |
| S18 | -141.000 | -1.16 | +6.16 | +24.19 |
| S19 | -142.456 | +0.30 | +2.34 | +14.17 |
| S20 | -142.328 | +0.17 | +2.15 | +15.69 |
| S21 | -142.668 | +0.51 | +3.20 | +16.43 |
| S22 | -141.392 | -0.77 | +6.07 | +27.93 |
| S23 | -142.617 | +0.46 | +3.54 | +17.40 |
| S24 | -141.671 | -0.49 | +6.12 | +19.37 |
| S25 | -141.581 | -0.58 | +5.95 | +20.36 |
| S26 | -141.071 | -1.09 | +6.99 | +19.48 |
| S27 | -142.716 | +0.56 | +2.33 | +16.58 |
| S28 | -142.634 | +0.48 | +2.63 | +15.01 |
| S29 | -141.700 | -0.46 | +5.84 | +16.56 |
| S30 | -141.209 | -0.95 | +6.08 | +20.62 |
| S31 | -142.559 | +0.40 | +2.05 | +20.59 |
| S32 | -142.497 | +0.34 | +2.92 | +15.08 |
| S33 | -142.635 | +0.48 | +3.32 | +17.06 |
| S34 | -142.498 | +0.34 | +2.30 | +15.11 |
| S35 | -142.722 | +0.56 | +2.44 | +11.83 |
| S36 | -142.542 | +0.38 | +2.56 | +17.49 |

The Madelung potentials are Ewald sums over point charges at the other nuclei. A higher one binds electrons more tightly, but it leaves out the atom's own charge and the shapes of its neighbours, so it need not follow small shifts. Their energy, E = ½ Σ qV, is -1.68 eV per atom with the Bader charges and -30.11 with the nominal ones.

## Inelastic neutron scattering of polymorph S62

The phonons here are calculated in the learned interatomic potential that was used for the structure search.

A neutron that creates a phonon loses that phonon's energy, so the scattering at each momentum transfer Q maps the spectrum. For one mode of angular frequency ω and eigenvector e, the strength is |Σ b·exp(−Q·U·Q/2)·(Q·e)/√m|²·(n + 1)·ħ/(2ω). Σ runs over the primitive cell's N atoms, b is the natural element's coherent scattering length in pymatgen's table, U the atom's mean square displacement, m its mass and n the mode's occupation. The dynamical matrix is taken at Q with the atoms' positions in its phases, so e already holds the phase factor through which the atoms interfere. S(Q, E) is the sum of the strengths in an energy bin, averaged over the directions of Q, and divided by N and by the bin's width. Modes under 0.1 THz are left out.

### Polymorph S62

The phonons are the learned potential's, from a supercell of 1800 atoms. In each of 40 shells of Q, 0.25 1/Å thick, 100 vectors were drawn at random. The table gives S(Q, E) in thousandths of fm² per meV and atom, averaged over ranges of Q in 1/Å. Empty rows are skipped. Below the optical modes the scattering comes from few of the vectors, and is the least sure. Warming fills the low modes, but its thermal factor also weakens every one-phonon line, so the warm spectrum can lie under the cold one at high energies.

| Energy (meV) | 20 K, Q 0 to 2 | 20 K, Q 2 to 4 | 20 K, Q 4 to 6 | 20 K, Q 6 to 8 | 20 K, Q 8 to 10 | 300 K, Q 2 to 10 |
| --- | --- | --- | --- | --- | --- | --- |
| 0.0 to 1.6 | 7.3 | 79.3 | 164.4 | 327.4 | 425.9 | 525.2 |
| 1.6 to 3.3 | 10.4 | 96.4 | 222.7 | 396.7 | 554.2 | 510.1 |
| 3.3 to 4.9 | 9.4 | 80.6 | 190.6 | 344.4 | 479.1 | 331.0 |
| 4.9 to 6.5 | 6.7 | 62.5 | 148.3 | 261.4 | 369.1 | 218.4 |
| 6.5 to 8.1 | 5.5 | 46.3 | 112.1 | 194.4 | 286.9 | 144.1 |
| 8.1 to 9.8 | 4.3 | 34.9 | 82.0 | 145.0 | 210.4 | 89.6 |
| 9.8 to 11.4 | 3.3 | 26.0 | 61.4 | 104.4 | 153.6 | 59.8 |
| 11.4 to 13.0 | 2.3 | 19.3 | 45.0 | 79.4 | 115.9 | 40.5 |
| 13.0 to 14.7 | 1.9 | 18.4 | 41.8 | 78.2 | 110.3 | 36.5 |
| 14.7 to 16.3 | 1.4 | 12.2 | 29.5 | 53.4 | 74.9 | 23.0 |
| 16.3 to 17.9 | 1.0 | 7.9 | 17.9 | 32.4 | 47.1 | 13.6 |
| 17.9 to 19.5 | 0.8 | 6.7 | 15.4 | 28.1 | 38.8 | 10.2 |
| 19.5 to 21.2 | 0.4 | 4.0 | 8.7 | 16.4 | 23.1 | 5.9 |
| 21.2 to 22.8 | 0.5 | 4.3 | 10.2 | 18.6 | 25.1 | 6.2 |
| 22.8 to 24.4 | 0.4 | 2.7 | 6.6 | 12.0 | 16.9 | 3.8 |
| 24.4 to 26.0 | 0.5 | 3.3 | 8.3 | 14.2 | 20.4 | 4.7 |
| 26.0 to 27.7 | 0.7 | 4.6 | 10.7 | 18.6 | 28.6 | 6.0 |
| 27.7 to 29.3 | 0.3 | 1.7 | 4.3 | 7.4 | 11.3 | 2.4 |
| 29.3 to 30.9 | 0.3 | 1.2 | 3.0 | 5.2 | 7.6 | 1.5 |
| 30.9 to 32.6 | 0.2 | 1.0 | 2.6 | 5.0 | 7.0 | 1.3 |
| 32.6 to 34.2 | 0.1 | 0.6 | 1.5 | 2.7 | 4.2 | 0.8 |
| 34.2 to 35.8 | 0.1 | 0.5 | 1.5 | 2.6 | 3.7 | 0.7 |
| 35.8 to 37.4 | 0.1 | 0.5 | 1.2 | 2.0 | 2.8 | 0.5 |
| 39.1 to 40.7 | 0.2 | 0.9 | 2.8 | 4.7 | 6.7 | 1.3 |
| 40.7 to 42.3 | 0.3 | 1.4 | 4.4 | 7.1 | 9.2 | 1.9 |
| 42.3 to 44.0 | 0.7 | 2.9 | 9.8 | 17.1 | 22.1 | 4.4 |
| 44.0 to 45.6 | 0.7 | 2.9 | 9.1 | 15.6 | 21.2 | 3.9 |
| 45.6 to 47.2 | 0.4 | 2.0 | 6.1 | 10.6 | 14.3 | 2.6 |
| 47.2 to 48.8 | 0.3 | 1.1 | 3.5 | 5.7 | 7.7 | 1.6 |
| 48.8 to 50.5 | 0.3 | 1.2 | 4.0 | 6.1 | 8.5 | 1.5 |
| 50.5 to 52.1 | 0.3 | 1.0 | 3.2 | 5.0 | 7.3 | 1.3 |
| 52.1 to 53.7 | 0.2 | 0.8 | 2.6 | 4.1 | 5.9 | 1.0 |
| 53.7 to 55.4 | 0.1 | 0.5 | 1.6 | 2.7 | 3.6 | 0.5 |
| 55.4 to 57.0 | 0.0 | 0.2 | 0.6 | 0.7 | 1.0 | 0.1 |
| 58.6 to 60.2 | 0.1 | 0.3 | 0.7 | 1.1 | 1.7 | 0.3 |
| 60.2 to 61.9 | 0.3 | 1.2 | 3.5 | 5.1 | 8.3 | 1.3 |
| 61.9 to 63.5 | 0.3 | 1.2 | 3.5 | 4.9 | 7.6 | 1.1 |

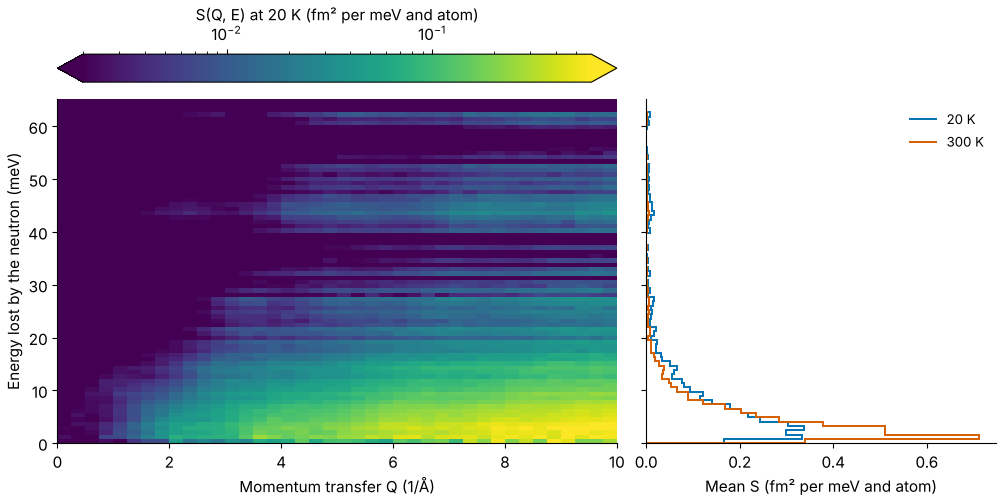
The coherent one-phonon scattering by a powder of S62 at 20 K (left, on a logarithmic scale), and its mean over Q from 2 to 10 1/Å at two temperatures (right). The speckle comes from sampling 100 vectors in each shell of Q.

These are the peaks of the mean spectrum at 20 K. A peak is a bin, 0.81 meV wide, that stands over three combined standard errors above the dip between it and any higher one. The search starts after the first bin that lies wholly above 0.1 THz, and at most the ten highest are listed.

| Energy (meV) | THz | S (fm² per meV and atom) | Standard error of S over ten batches of directions |
| --- | --- | --- | --- |
| 2.8 | 0.69 | 0.3366 | ±0.0040 |
| 9.4 | 2.26 | 0.1218 | ±0.0014 |
| 14.2 | 3.44 | 0.0649 | ±0.0004 |
| 19.1 | 4.63 | 0.0232 | ±0.0002 |
| 21.6 | 5.22 | 0.0201 | ±0.0003 |
| 24.8 | 6.00 | 0.0130 | ±0.0001 |
| 27.3 | 6.59 | 0.0172 | ±0.0003 |
| 28.9 | 6.99 | 0.0091 | ±0.0002 |
| 43.6 | 10.53 | 0.0163 | ±0.0003 |
| 62.3 | 15.06 | 0.0086 | ±0.0002 |

### Limits

As a test, six supercells were drawn from the harmonic phonons' own distribution of displacements, with zero-point motion. This is the rms force that the harmonic constants miss in them, as a share of the whole, at the first of 100, 300 and 600 K where it passes 40%. The test's supercell is smaller than the phonons', and has harmonic constants of its own. A large share need not shift an element's mean frequency much.

| T (K) | All atoms of S62 | S | K | As | Rb | Ag | Hg |
| --- | --- | --- | --- | --- | --- | --- | --- |
| 300 | 40% | 39% | 74% | 33% | 68% | 41% | 42% |
| 600 | 49% | 48% | 68% | 43% | 71% | 56% | 50% |

The bars cover the sampling alone. Incoherent scattering, absorption, scattering by several phonons and the modes' widths are left out, as is which Q and E an instrument can reach. With the force constants interpolated between the supercell's own wave vectors, S62 has imaginary modes down to 0.18i THz, which are left out of any sum that meets them. At q = (1/2, 1/2, 0) in the conventional cell's reciprocal axes, interpolation gives 0.18i THz, and a supercell that holds that wave vector gives 0.06i THz. That is too slight to show an instability. In S62 49% of the rms force at 600 K isn't harmonic, so its values at that temperature and above are rough. For K in S62 74% of the rms force isn't harmonic at 300 K, so that element's motion is rough from there. No separate long-range electric term is added to the phonons, so the splitting of longitudinal from transverse optical modes is missing at Γ and rough near it. Neutrons are strongly absorbed by natural Hg, and that absorption is left out.

## Powder patterns and thermal motion of polymorph S62

DFT here is VASP in r²SCAN+rVV10.

The phonons here are calculated in the learned interatomic potential that was used for the structure search.

A powder pattern is how a laboratory would recognise the phase. The lines' places follow from the cell by Bragg's law, λ = 2d sin θ, and their strengths from the structure factor F = Σ f·exp(−2π² g·U·g)·exp(2πi g·r), summed over the atoms. Here g is the reciprocal vector of length 1/d, r an atom's place, U its tensor of mean square displacements, and f its scattering strength. For X-rays f starts at the atomic number and falls with sin θ/λ, and for neutrons it's a fixed length, which doesn't grow with the atomic number. Both come from standard tables for neutral, natural atoms. The wavelength is set to λ = 1.5406 Å (copper Kα₁) throughout.

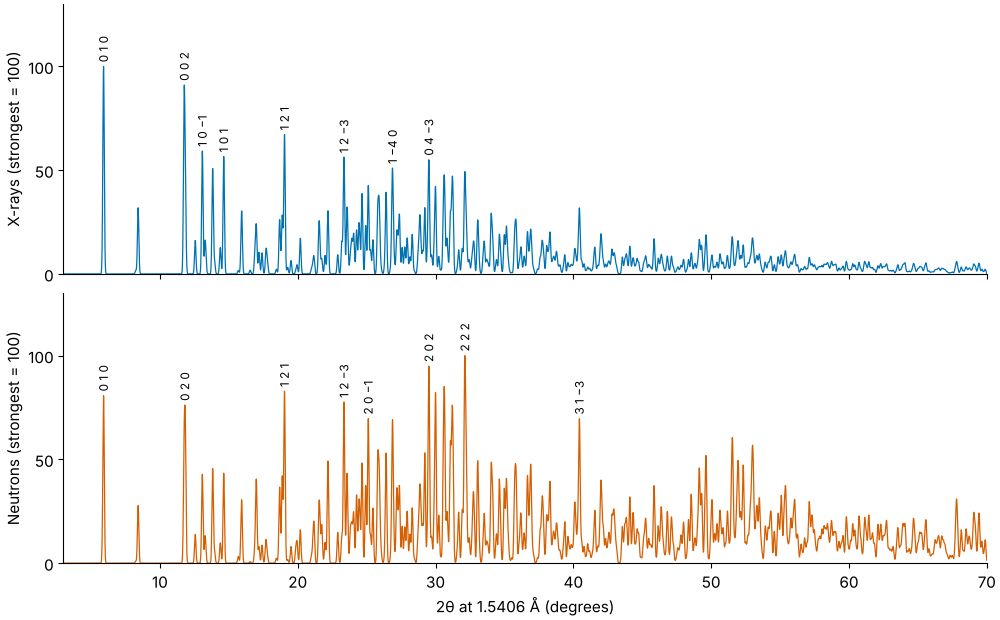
The calculated powder pattern of S62, for X-rays (top) and neutrons (bottom). Lines are given a full width of 0.12°, and some strong peaks are labelled, in the conventional cell of S62, by the reflection that adds the most at their top.

### Polymorph S62

DFT's static cell, in P1, has a = 7.114, b = 14.936 and c = 15.204 Å, with α = 91.1°, β = 98.3° and γ = 90.6°. No thermal expansion could be calculated for it, so that cell is used, and a warm sample's lines would shift.

#### Thermal motion

An atom of mass m has U = Σ E·e·e*/(m·ω²), averaged over the mesh's wave vectors and summed over the branches, where E is a mode's energy with its zero-point part and e the atom's part of its eigenvector. These come from the learned potential's harmonic phonons, on a mesh of 10×6×6. A finite mesh misses a little of the longest waves' motion. At 300 K the distinct sites have the following, in Å², with B = 8π²U for the mean.

| Element and Wyckoff letter | x | y | z | Least U | Middle | Greatest | Mean U | B |
| --- | --- | --- | --- | --- | --- | --- | --- | --- |
| S a | 0.2750 | 0.1862 | 0.9796 | 0.0264 | 0.0350 | 0.0628 | 0.0414 | 3.27 |
| S a | 0.6965 | 0.7312 | 0.9617 | 0.0267 | 0.0305 | 0.0648 | 0.0407 | 3.21 |
| S a | 0.4244 | 0.0495 | 0.8276 | 0.0234 | 0.0342 | 0.0406 | 0.0327 | 2.58 |
| S a | 0.6268 | 0.0152 | 0.1481 | 0.0281 | 0.0351 | 0.0946 | 0.0526 | 4.15 |
| S a | 0.2275 | 0.6232 | 0.0470 | 0.0188 | 0.0374 | 0.0525 | 0.0363 | 2.86 |
| S a | 0.8175 | 0.3172 | 0.0803 | 0.0232 | 0.0375 | 0.0583 | 0.0397 | 3.13 |
| S a | 0.6616 | 0.4153 | 0.2479 | 0.0196 | 0.0305 | 0.0398 | 0.0299 | 2.36 |
| S a | 0.5786 | 0.5256 | 0.1733 | 0.0217 | 0.0261 | 0.0404 | 0.0294 | 2.32 |
| S a | 0.5607 | 0.8835 | 0.1149 | 0.0282 | 0.0333 | 0.0646 | 0.0420 | 3.32 |
| S a | 0.5025 | 0.4187 | 0.9347 | 0.0225 | 0.0293 | 0.0444 | 0.0321 | 2.53 |
| S a | 0.3584 | 0.9258 | 0.7693 | 0.0287 | 0.0328 | 0.0467 | 0.0361 | 2.85 |
| S a | 0.4606 | 0.5329 | 0.8616 | 0.0264 | 0.0332 | 0.0707 | 0.0434 | 3.43 |
| S a | 0.6669 | 0.2525 | 0.7066 | 0.0234 | 0.0285 | 0.1039 | 0.0519 | 4.10 |
| S a | 0.0284 | 0.8144 | 0.6316 | 0.0292 | 0.0356 | 0.0679 | 0.0443 | 3.49 |
| S a | 0.7935 | 0.1317 | 0.5376 | 0.0218 | 0.0359 | 0.0920 | 0.0499 | 3.94 |
| S a | 0.9538 | 0.0534 | 0.8676 | 0.0274 | 0.0359 | 0.0522 | 0.0385 | 3.04 |
| S a | 0.6022 | 0.6407 | 0.7042 | 0.0238 | 0.0339 | 0.1878 | 0.0818 | 6.46 |
| S a | 0.2601 | 0.3978 | 0.6384 | 0.0230 | 0.0368 | 0.0644 | 0.0414 | 3.27 |
| S a | 0.9793 | 0.4037 | 0.8937 | 0.0269 | 0.0333 | 0.0845 | 0.0482 | 3.81 |
| S a | 0.9355 | 0.5184 | 0.8211 | 0.0222 | 0.0300 | 0.1328 | 0.0617 | 4.87 |
| S a | 0.8856 | 0.9316 | 0.8052 | 0.0258 | 0.0378 | 0.0531 | 0.0389 | 3.07 |
| S a | 0.8260 | 0.4671 | 0.5393 | 0.0191 | 0.0296 | 0.0554 | 0.0347 | 2.74 |
| S a | 0.7132 | 0.0146 | 0.4688 | 0.0244 | 0.0410 | 0.0930 | 0.0528 | 4.17 |
| S a | 0.6710 | 0.7003 | 0.4167 | 0.0200 | 0.0225 | 0.0373 | 0.0266 | 2.10 |
| S a | 0.9795 | 0.1514 | 0.2442 | 0.0292 | 0.0400 | 0.0637 | 0.0443 | 3.50 |
| S a | 0.3718 | 0.8961 | 0.3568 | 0.0263 | 0.0519 | 0.1527 | 0.0770 | 6.08 |
| S a | 0.0974 | 0.9914 | 0.1165 | 0.0244 | 0.0379 | 0.0433 | 0.0352 | 2.78 |
| S a | 0.3177 | 0.1504 | 0.5751 | 0.0254 | 0.0278 | 0.0397 | 0.0310 | 2.45 |
| S a | 0.8837 | 0.7291 | 0.2475 | 0.0194 | 0.0315 | 0.0517 | 0.0342 | 2.70 |
| S a | 0.5255 | 0.2970 | 0.4103 | 0.0249 | 0.0315 | 0.0393 | 0.0319 | 2.52 |
| S a | 0.2528 | 0.5430 | 0.4909 | 0.0173 | 0.0283 | 0.0344 | 0.0267 | 2.10 |
| S a | 0.1677 | 0.6601 | 0.4291 | 0.0212 | 0.0281 | 0.0462 | 0.0318 | 2.51 |
| S a | 0.2439 | 0.0329 | 0.5053 | 0.0207 | 0.0320 | 0.0515 | 0.0347 | 2.74 |
| S a | 0.1926 | 0.3858 | 0.2723 | 0.0228 | 0.0245 | 0.0424 | 0.0299 | 2.36 |
| S a | 0.0289 | 0.8654 | 0.0632 | 0.0258 | 0.0346 | 0.0475 | 0.0360 | 2.84 |
| S a | 0.1050 | 0.5038 | 0.2128 | 0.0204 | 0.0232 | 0.0393 | 0.0276 | 2.18 |
| K a | 0.6829 | 0.2161 | 0.9082 | 0.0276 | 0.0454 | 0.0828 | 0.0519 | 4.10 |
| K a | 0.5154 | 0.2172 | 0.2041 | 0.0306 | 0.0506 | 0.0977 | 0.0596 | 4.71 |
| K a | 0.3750 | 0.7192 | 0.2398 | 0.0260 | 0.0435 | 0.0668 | 0.0454 | 3.59 |
| K a | 0.9704 | 0.8584 | 0.4190 | 0.0265 | 0.0351 | 0.0925 | 0.0513 | 4.05 |
| As a | 0.7196 | 0.8756 | 0.9925 | 0.0237 | 0.0363 | 0.0536 | 0.0379 | 2.99 |
| As a | 0.8077 | 0.4424 | 0.0091 | 0.0196 | 0.0298 | 0.0430 | 0.0308 | 2.43 |
| As a | 0.2790 | 0.4861 | 0.0976 | 0.0192 | 0.0242 | 0.0418 | 0.0284 | 2.24 |
| As a | 0.2558 | 0.0415 | 0.9475 | 0.0235 | 0.0346 | 0.0372 | 0.0318 | 2.51 |
| As a | 0.0596 | 0.9482 | 0.6873 | 0.0240 | 0.0308 | 0.0470 | 0.0339 | 2.68 |
| As a | 0.1015 | 0.5222 | 0.6168 | 0.0196 | 0.0259 | 0.0325 | 0.0260 | 2.05 |
| As a | 0.6264 | 0.4986 | 0.7470 | 0.0201 | 0.0306 | 0.0335 | 0.0281 | 2.22 |
| As a | 0.6137 | 0.1179 | 0.6508 | 0.0206 | 0.0287 | 0.0600 | 0.0365 | 2.88 |
| As a | 0.4150 | 0.0366 | 0.3858 | 0.0309 | 0.0344 | 0.0528 | 0.0393 | 3.11 |
| As a | 0.4741 | 0.4316 | 0.3579 | 0.0197 | 0.0257 | 0.0315 | 0.0256 | 2.02 |
| As a | 0.8775 | 0.6200 | 0.3471 | 0.0206 | 0.0247 | 0.0258 | 0.0237 | 1.87 |
| As a | 0.9241 | 0.0070 | 0.2324 | 0.0292 | 0.0393 | 0.0443 | 0.0376 | 2.97 |
| Rb a | 0.1390 | 0.7245 | 0.8445 | 0.0282 | 0.0918 | 0.3166 | 0.1455 | 11.49 |
| Rb a | 0.1443 | 0.2388 | 0.7596 | 0.0282 | 0.0430 | 0.1012 | 0.0575 | 4.54 |
| Rb a | 0.5154 | 0.8422 | 0.5814 | 0.0334 | 0.0454 | 0.0917 | 0.0568 | 4.49 |
| Rb a | 0.0288 | 0.2976 | 0.4442 | 0.0262 | 0.0353 | 0.0515 | 0.0377 | 2.97 |
| Ag a | 0.0675 | 0.1947 | 0.0961 | 0.0371 | 0.0416 | 0.0627 | 0.0472 | 3.72 |
| Ag a | 0.5647 | 0.3536 | 0.5731 | 0.0273 | 0.0431 | 0.0772 | 0.0492 | 3.88 |
| Hg a | 0.9068 | 0.6679 | 0.0946 | 0.0236 | 0.0440 | 0.0462 | 0.0380 | 3.00 |
| Hg a | 0.6461 | 0.6125 | 0.5485 | 0.0222 | 0.0313 | 0.0574 | 0.0370 | 2.92 |

| T (K) | Mean U of S | Mean U of K | Mean U of As | Mean U of Rb | Mean U of Ag | Mean U of Hg |
| --- | --- | --- | --- | --- | --- | --- |
| 0 | 0.0043 | 0.0055 | 0.0027 | 0.0045 | 0.0034 | 0.0022 |
| 100 | 0.0145 | 0.0182 | 0.0110 | 0.0252 | 0.0164 | 0.0127 |
| 200 | 0.0275 | 0.0350 | 0.0212 | 0.0497 | 0.0322 | 0.0250 |
| 300 | 0.0408 | 0.0521 | 0.0316 | 0.0744 | 0.0482 | 0.0375 |
| 400 | 0.0541 | 0.0692 | 0.0421 | 0.0991 | 0.0641 | 0.0499 |
| 600 | 0.0809 | 0.1036 | 0.0630 | 0.1485 | 0.0961 | 0.0748 |
| 900 | 0.1212 | 0.1553 | 0.0944 | 0.2227 | 0.1441 | 0.1122 |

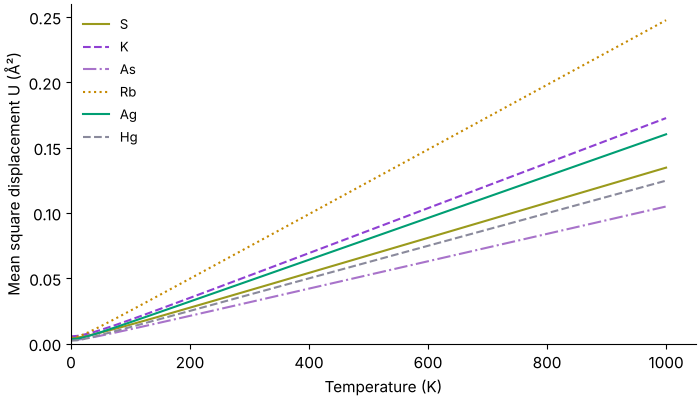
The harmonic mean square displacement along one direction in S62, averaged over directions and over each element's atoms. What remains at 0 K is zero-point motion.

#### The strongest X-ray line, worked through

For 0 1 0, d = 14.9320 Å, so 2θ = 5.91° and sin θ/λ = 0.0335 per Å. Each element's sum is over its atoms in the calculated cell of 60, and holds their phases and thermal factors.

| Element | f (electrons) | Sum, real part | Imaginary part |
| --- | --- | --- | --- |
| S | 15.76 | −0.660 | 0.315 |
| K | 18.61 | 0.851 | 0.196 |
| As | 32.66 | −0.225 | 0.223 |
| Rb | 36.50 | 0.163 | 0.127 |
| Ag | 46.60 | −0.266 | 1.728 |
| Hg | 79.48 | −1.249 | −1.514 |

Adding f times each sum gives |F| = 109.3 electrons. The line's strength is |F|² times the number of equivalent reflections, 2, times the Lorentz and polarisation factor (1 + cos²2θ)/(sin²θ·cos θ) = 748.5. Neutrons have the same form without the factor 1 + cos²2θ.

#### Lines

From 2θ = 3.1° to 70°, 1054 distinct reflections reach 1% of the strongest for X-rays or for neutrons. These are the 150 strongest. Reflections that overlap are listed apart.

| h k l | d (Å) | 2θ (°) | Equivalents | X-ray F (electrons) | X-ray strength (strongest = 100) | Neutron F (fm) | Neutron strength (strongest = 100) |
| --- | --- | --- | --- | --- | --- | --- | --- |
| 0 1 0 | 14.9320 | 5.91 | 2 | 109.3 | 100.0 | 17.2 | 91.0 |
| 0 1 1 | 10.4922 | 8.42 | 2 | 90.4 | 33.7 | 14.9 | 33.6 |
| 0 0 2 | 7.5212 | 11.76 | 2 | 200.2 | 84.1 | 28.1 | 61.5 |
| 0 2 0 | 7.4660 | 11.84 | 2 | 143.6 | 42.6 | 30.3 | 70.7 |
| 1 0 0 | 7.0396 | 12.56 | 2 | 96.3 | 17.0 | 15.6 | 16.7 |
| 1 0 −1 | 6.7616 | 13.08 | 2 | 175.2 | 51.9 | 25.4 | 40.7 |
| 0 1 2 | 6.6635 | 13.28 | 2 | 93.5 | 14.3 | 15.3 | 14.3 |
| 1 −1 0 | 6.3989 | 13.83 | 2 | 188.3 | 53.6 | 31.2 | 55.0 |
| 1 0 1 | 6.0495 | 14.63 | 2 | 210.8 | 59.8 | 32.2 | 52.5 |
| 1 0 −2 | 5.5552 | 15.94 | 2 | 152.0 | 26.1 | 25.1 | 26.9 |
| 1 1 −2 | 5.2148 | 16.99 | 2 | 153.0 | 23.2 | 33.8 | 43.1 |
| 1 −2 1 | 4.7445 | 18.69 | 2 | 177.8 | 25.8 | 36.2 | 40.9 |
| 0 3 1 | 4.6972 | 18.88 | 2 | 191.8 | 29.4 | 40.4 | 50.2 |
| 1 2 1 | 4.6571 | 19.04 | 2 | 300.4 | 70.8 | 57.6 | 100.0 |
| 1 0 −3 | 4.3948 | 20.19 | 2 | 161.6 | 18.2 | 26.9 | 19.5 |
| 0 3 −2 | 4.1897 | 21.19 | 2 | 100.8 | 6.4 | 27.7 | 18.8 |
| 0 2 3 | 4.1243 | 21.53 | 2 | 167.3 | 17.1 | 29.7 | 21.0 |
| 0 3 2 | 4.1128 | 21.59 | 2 | 159.0 | 15.3 | 31.1 | 22.9 |
| 1 2 2 | 4.0016 | 22.20 | 2 | 232.2 | 30.8 | 49.1 | 53.9 |
| 1 −3 1 | 3.8800 | 22.90 | 2 | 135.2 | 9.8 | 29.2 | 17.9 |
| 1 0 3 | 3.8310 | 23.20 | 2 | 174.7 | 15.9 | 26.8 | 14.8 |
| 1 3 1 | 3.8082 | 23.34 | 2 | 221.9 | 25.3 | 42.5 | 36.7 |
| 1 2 −3 | 3.8036 | 23.37 | 2 | 266.0 | 36.3 | 54.8 | 60.8 |
| −1 2 3 | 3.7714 | 23.57 | 2 | 239.6 | 28.9 | 49.3 | 48.5 |
| 1 3 −2 | 3.7160 | 23.93 | 2 | 181.0 | 16.0 | 32.1 | 20.0 |
| −1 3 2 | 3.6981 | 24.04 | 2 | 171.8 | 14.3 | 34.6 | 22.9 |
| 0 1 −4 | 3.6642 | 24.27 | 2 | 216.9 | 22.3 | 45.9 | 39.6 |
| 0 4 −1 | 3.6403 | 24.43 | 2 | 209.7 | 20.5 | 38.3 | 27.3 |
| 0 1 4 | 3.6295 | 24.51 | 2 | 163.4 | 12.4 | 33.7 | 21.0 |
| 0 4 1 | 3.6062 | 24.67 | 2 | 298.9 | 40.9 | 56.5 | 58.3 |
| 0 3 −3 | 3.5685 | 24.93 | 2 | 234.4 | 24.6 | 50.3 | 45.2 |
| 2 0 −1 | 3.5425 | 25.12 | 2 | 309.6 | 42.3 | 67.2 | 79.8 |
| 2 0 0 | 3.5198 | 25.28 | 2 | 164.6 | 11.8 | 30.1 | 15.8 |
| 0 3 3 | 3.4974 | 25.45 | 2 | 146.1 | 9.2 | 34.4 | 20.3 |
| 1 1 −4 | 3.4505 | 25.80 | 2 | 245.4 | 25.1 | 54.4 | 49.5 |
| 2 1 −1 | 3.4406 | 25.87 | 2 | 154.6 | 9.9 | 29.7 | 14.7 |
| 1 −2 3 | 3.4398 | 25.88 | 2 | 153.5 | 9.8 | 29.6 | 14.6 |
| −1 1 4 | 3.4311 | 25.95 | 2 | 186.0 | 14.2 | 35.6 | 21.0 |
| 0 4 −2 | 3.3709 | 26.42 | 2 | 308.7 | 37.8 | 60.5 | 58.5 |
| 1 −4 0 | 3.3155 | 26.87 | 2 | 282.3 | 30.5 | 51.9 | 41.8 |
| 1 3 −3 | 3.3104 | 26.91 | 2 | 218.9 | 18.3 | 46.1 | 32.9 |
| −1 3 3 | 3.2786 | 27.18 | 2 | 174.9 | 11.4 | 40.1 | 24.4 |
| −1 4 1 | 3.2724 | 27.23 | 2 | 169.7 | 10.7 | 36.7 | 20.3 |
| 2 −1 1 | 3.2545 | 27.38 | 2 | 272.0 | 27.2 | 52.5 | 41.2 |
| 2 1 1 | 3.2319 | 27.58 | 2 | 192.6 | 13.4 | 38.1 | 21.4 |
| 1 2 −4 | 3.2112 | 27.76 | 2 | 188.0 | 12.6 | 36.6 | 19.5 |
| 2 2 −1 | 3.1906 | 27.94 | 2 | 223.3 | 17.6 | 45.2 | 29.4 |
| 2 2 0 | 3.1682 | 28.14 | 2 | 155.8 | 8.4 | 34.2 | 16.6 |
| 1 4 1 | 3.1502 | 28.31 | 2 | 242.2 | 20.1 | 47.9 | 32.2 |
| −1 4 2 | 3.0915 | 28.86 | 2 | 271.4 | 24.2 | 51.2 | 35.4 |
| −2 2 2 | 3.0834 | 28.93 | 2 | 178.2 | 10.4 | 36.8 | 18.2 |
| 1 −3 3 | 3.0692 | 29.07 | 2 | 181.7 | 10.7 | 38.5 | 19.8 |
| 2 −2 1 | 3.0542 | 29.22 | 2 | 310.5 | 30.9 | 66.3 | 58.2 |
| 2 0 2 | 3.0247 | 29.51 | 2 | 286.9 | 25.8 | 66.9 | 58.1 |
| 0 4 −3 | 3.0236 | 29.52 | 2 | 293.2 | 26.9 | 61.3 | 48.7 |
| 2 2 1 | 3.0171 | 29.58 | 2 | 165.3 | 8.5 | 34.1 | 15.0 |
| 0 5 0 | 2.9864 | 29.90 | 2 | 186.7 | 10.6 | 44.0 | 24.5 |
| 1 −4 2 | 2.9792 | 29.97 | 2 | 206.7 | 13.0 | 37.7 | 18.0 |
| 2 −1 2 | 2.9755 | 30.01 | 2 | 324.2 | 31.8 | 79.4 | 79.3 |
| 2 1 2 | 2.9536 | 30.24 | 2 | 170.4 | 8.6 | 46.9 | 27.3 |
| 1 0 −5 | 2.9231 | 30.56 | 2 | 265.1 | 20.4 | 56.8 | 39.3 |
| 0 5 1 | 2.9180 | 30.61 | 2 | 173.3 | 8.7 | 35.9 | 15.6 |
| 1 4 2 | 2.9176 | 30.62 | 2 | 200.4 | 11.6 | 45.6 | 25.1 |
| 1 −2 4 | 2.9133 | 30.66 | 2 | 316.5 | 28.9 | 71.1 | 61.0 |
| 1 3 −4 | 2.8998 | 30.81 | 2 | 204.5 | 12.0 | 39.6 | 18.7 |
| 1 1 −5 | 2.8764 | 31.07 | 2 | 284.2 | 22.7 | 71.0 | 59.4 |
| 1 2 4 | 2.8670 | 31.17 | 2 | 225.3 | 14.1 | 49.6 | 28.8 |
| −1 3 4 | 2.8656 | 31.19 | 2 | 198.5 | 11.0 | 43.8 | 22.4 |
| −1 1 5 | 2.8610 | 31.24 | 2 | 248.1 | 17.1 | 52.9 | 32.6 |
| 1 4 −3 | 2.8589 | 31.26 | 2 | 196.2 | 10.7 | 37.2 | 16.1 |
| 2 3 0 | 2.8567 | 31.29 | 2 | 172.8 | 8.3 | 37.8 | 16.6 |
| 2 −2 2 | 2.8221 | 31.68 | 2 | 211.5 | 12.0 | 50.6 | 29.0 |
| −2 3 2 | 2.8008 | 31.93 | 2 | 206.9 | 11.3 | 47.6 | 25.3 |
| 2 2 2 | 2.7850 | 32.11 | 2 | 399.4 | 41.7 | 93.9 | 97.5 |
| 2 0 −4 | 2.7776 | 32.20 | 2 | 295.1 | 22.6 | 73.6 | 59.6 |
| 0 2 5 | 2.7712 | 32.28 | 2 | 197.8 | 10.1 | 39.1 | 16.8 |
| 1 2 −5 | 2.7352 | 32.71 | 2 | 159.8 | 6.4 | 42.6 | 19.4 |
| −2 1 4 | 2.7284 | 32.80 | 2 | 169.4 | 7.2 | 38.7 | 15.9 |
| −1 2 5 | 2.7088 | 33.04 | 2 | 286.1 | 20.1 | 66.3 | 46.1 |
| 1 −4 3 | 2.7039 | 33.10 | 2 | 221.6 | 12.0 | 46.4 | 22.5 |
| 2 −1 3 | 2.6696 | 33.54 | 2 | 250.2 | 14.9 | 51.1 | 26.6 |
| 1 0 5 | 2.6325 | 34.03 | 2 | 305.5 | 21.5 | 63.7 | 40.3 |
| 0 4 4 | 2.6231 | 34.16 | 2 | 213.8 | 10.5 | 50.3 | 25.0 |
| 0 5 −3 | 2.5888 | 34.62 | 2 | 282.1 | 17.7 | 67.6 | 43.9 |
| 2 3 2 | 2.5633 | 34.98 | 2 | 256.5 | 14.3 | 57.4 | 31.1 |
| 0 3 5 | 2.5520 | 35.14 | 2 | 182.3 | 7.1 | 44.6 | 18.6 |
| −1 4 4 | 2.5512 | 35.15 | 2 | 273.0 | 16.0 | 54.9 | 28.2 |
| 1 5 2 | 2.5123 | 35.71 | 2 | 182.7 | 6.9 | 41.9 | 15.9 |
| −2 4 2 | 2.5098 | 35.75 | 2 | 197.3 | 8.1 | 46.0 | 19.2 |
| 0 0 6 | 2.5071 | 35.79 | 2 | 213.8 | 9.4 | 43.3 | 17.0 |
| 2 4 −2 | 2.5020 | 35.86 | 2 | 197.7 | 8.0 | 44.0 | 17.5 |
| 1 5 −3 | 2.4813 | 36.17 | 2 | 208.7 | 8.8 | 48.1 | 20.5 |
| 1 1 −6 | 2.4502 | 36.65 | 2 | 238.2 | 11.1 | 55.4 | 26.6 |
| 0 6 1 | 2.4474 | 36.69 | 2 | 250.7 | 12.3 | 57.8 | 28.9 |
| 2 1 −5 | 2.4397 | 36.81 | 2 | 216.4 | 9.1 | 50.8 | 22.2 |
| −2 1 5 | 2.4337 | 36.90 | 2 | 307.6 | 18.3 | 74.1 | 47.0 |
| 0 2 −6 | 2.3912 | 37.58 | 2 | 196.2 | 7.1 | 44.9 | 16.7 |
| −2 4 3 | 2.3829 | 37.72 | 2 | 206.2 | 7.8 | 43.0 | 15.2 |
| 0 6 −2 | 2.3770 | 37.82 | 2 | 209.6 | 8.0 | 47.0 | 18.1 |
| 1 2 −6 | 2.3623 | 38.06 | 2 | 233.2 | 9.8 | 49.2 | 19.6 |
| 1 −6 0 | 2.3558 | 38.17 | 2 | 209.0 | 7.8 | 48.4 | 18.9 |
| 0 6 2 | 2.3486 | 38.29 | 2 | 237.0 | 10.0 | 57.6 | 26.5 |
| 1 6 1 | 2.2863 | 39.38 | 2 | 227.5 | 8.7 | 53.4 | 21.7 |
| 0 6 −3 | 2.2473 | 40.09 | 2 | 196.3 | 6.2 | 52.1 | 20.0 |
| −3 1 3 | 2.2297 | 40.42 | 2 | 250.4 | 9.9 | 61.5 | 27.5 |
| 3 1 −3 | 2.2276 | 40.46 | 2 | 318.4 | 16.0 | 74.8 | 40.6 |
| −2 1 6 | 2.1710 | 41.56 | 2 | 268.3 | 10.7 | 59.6 | 24.6 |
| 0 0 7 | 2.1489 | 42.01 | 2 | 204.1 | 6.0 | 46.0 | 14.3 |
| −3 3 1 | 2.1488 | 42.01 | 2 | 207.4 | 6.2 | 47.4 | 15.2 |
| 0 5 −5 | 2.1411 | 42.17 | 2 | 171.9 | 4.2 | 45.9 | 14.2 |
| 3 3 −2 | 2.1110 | 42.80 | 2 | 229.8 | 7.3 | 51.5 | 17.4 |
| 0 7 1 | 2.1061 | 42.91 | 2 | 177.9 | 4.4 | 54.2 | 19.2 |
| −2 2 6 | 2.1025 | 42.98 | 2 | 209.6 | 6.0 | 49.1 | 15.7 |
| 0 7 −2 | 2.0631 | 43.85 | 2 | 247.8 | 8.1 | 56.9 | 20.4 |
| 0 7 2 | 2.0414 | 44.34 | 2 | 169.1 | 3.7 | 51.6 | 16.4 |
| −2 5 4 | 2.0290 | 44.62 | 2 | 213.7 | 5.8 | 49.0 | 14.7 |
| 3 1 −5 | 1.9783 | 45.83 | 2 | 238.8 | 6.8 | 57.1 | 19.0 |
| 3 −2 3 | 1.9561 | 46.38 | 2 | 234.2 | 6.4 | 63.1 | 22.8 |
| 2 1 6 | 1.8946 | 47.98 | 2 | 218.1 | 5.1 | 54.1 | 15.8 |
| 2 −4 5 | 1.8741 | 48.54 | 2 | 251.1 | 6.6 | 74.1 | 29.0 |
| 2 5 4 | 1.8526 | 49.14 | 2 | 297.1 | 9.0 | 74.7 | 28.9 |
| −1 4 7 | 1.8460 | 49.33 | 2 | 206.9 | 4.3 | 53.4 | 14.7 |
| 1 2 −8 | 1.8357 | 49.62 | 2 | 273.3 | 7.4 | 65.7 | 22.0 |
| 2 3 −7 | 1.8345 | 49.66 | 2 | 245.2 | 6.0 | 58.5 | 17.4 |
| 1 3 7 | 1.8237 | 49.97 | 2 | 211.1 | 4.4 | 54.8 | 15.1 |
| −2 3 7 | 1.8204 | 50.07 | 2 | 202.0 | 4.0 | 59.6 | 17.8 |
| 1 −8 1 | 1.7932 | 50.88 | 2 | 214.1 | 4.3 | 55.5 | 15.1 |
| 0 6 −6 | 1.7843 | 51.15 | 2 | 247.1 | 5.7 | 59.8 | 17.3 |
| 1 3 −8 | 1.7733 | 51.49 | 2 | 246.7 | 5.6 | 60.9 | 17.8 |
| 4 0 −2 | 1.7713 | 51.56 | 2 | 325.5 | 9.6 | 96.8 | 44.8 |
| −4 1 2 | 1.7606 | 51.89 | 2 | 254.9 | 5.8 | 63.2 | 18.9 |
| 2 7 −3 | 1.7581 | 51.97 | 2 | 255.7 | 5.8 | 69.2 | 22.6 |
| 1 −8 2 | 1.7526 | 52.15 | 2 | 263.7 | 6.2 | 64.4 | 19.4 |
| 2 −6 4 | 1.7474 | 52.31 | 2 | 216.4 | 4.1 | 59.1 | 16.3 |
| 2 4 −7 | 1.7467 | 52.34 | 2 | 245.4 | 5.3 | 70.2 | 23.0 |
| −2 4 7 | 1.7305 | 52.86 | 2 | 221.5 | 4.2 | 61.5 | 17.3 |
| 1 8 2 | 1.7273 | 52.97 | 2 | 248.1 | 5.3 | 63.8 | 18.6 |
| 2 2 −8 | 1.7252 | 53.04 | 2 | 217.3 | 4.0 | 58.8 | 15.8 |
| 0 7 5 | 1.7238 | 53.08 | 2 | 229.3 | 4.5 | 59.5 | 16.2 |
| −2 2 8 | 1.7155 | 53.36 | 2 | 233.5 | 4.6 | 56.8 | 14.6 |
| −1 8 3 | 1.7120 | 53.48 | 2 | 237.0 | 4.7 | 59.7 | 16.0 |
| 3 −5 3 | 1.6861 | 54.37 | 2 | 247.8 | 5.0 | 61.8 | 16.7 |
| 3 5 3 | 1.6566 | 55.42 | 2 | 226.2 | 4.0 | 64.3 | 17.6 |
| −2 6 6 | 1.6393 | 56.05 | 2 | 230.6 | 4.0 | 60.1 | 15.1 |
| −1 6 7 | 1.6113 | 57.12 | 2 | 263.3 | 5.0 | 73.0 | 21.6 |
| 1 5 −8 | 1.6067 | 57.30 | 2 | 179.0 | 2.3 | 59.4 | 14.3 |
| 2 3 −9 | 1.5311 | 60.41 | 2 | 241.6 | 3.7 | 64.9 | 15.7 |
| 0 6 −8 | 1.5150 | 61.12 | 2 | 241.4 | 3.6 | 64.3 | 15.1 |
| 1 5 9 | 1.3813 | 67.79 | 2 | 212.1 | 2.2 | 70.0 | 15.5 |
| −5 1 4 | 1.3806 | 67.83 | 2 | 231.6 | 2.7 | 68.8 | 14.9 |

### Limits

As a test, six supercells were drawn from the harmonic phonons' own distribution of displacements, with zero-point motion. This is the rms force that the harmonic constants miss in them, as a share of the whole, at the first of 100, 300 and 600 K where it passes 40%. The test's supercell is smaller than the phonons', and has harmonic constants of its own. A large share need not shift an element's mean frequency much.

| T (K) | All atoms of S62 | S | K | As | Rb | Ag | Hg |
| --- | --- | --- | --- | --- | --- | --- | --- |
| 300 | 40% | 39% | 74% | 33% | 68% | 41% | 42% |
| 600 | 49% | 48% | 68% | 43% | 71% | 56% | 50% |

Texture, absorption, anomalous scattering and diffuse scattering are left out. No thermal expansion could be calculated for S62, so its cell is the static one, and a warm sample's lines would shift. Neutrons are strongly absorbed by natural Hg, and that absorption is left out. With the force constants interpolated between the supercell's own wave vectors, S62 has imaginary modes down to 0.18i THz, which are left out of any sum that meets them. At q = (1/2, 1/2, 0) in the conventional cell's reciprocal axes, interpolation gives 0.18i THz, and a supercell that holds that wave vector gives 0.06i THz. That is too slight to show an instability. In S62 49% of the rms force at 600 K isn't harmonic, so its values at that temperature and above are rough. For K in S62 74% of the rms force isn't harmonic at 300 K, so that element's motion is rough from there. No separate long-range electric term is added to the phonons, so the splitting of longitudinal from transverse optical modes is missing at Γ and rough near it.

## Local structure and the atoms' vibrations of polymorph S62

The phonons here are calculated in the learned interatomic potential that was used for the structure search.

Total scattering and X-ray absorption fine structure see distances between atoms, blurred by vibration. Neighbours tend to move together, so the blur is less than their separate motions would give. For two atoms joined by the unit vector d, the mean square relative displacement is σ² = d·U₁·d + d·U₂·d − 2⟨(d·u₁)(d·u₂)⟩, where U is an atom's own mean square displacement and the last term is summed over all the phonons with their phases.

### Polymorph S62

The phonons are the learned potential's, from a supercell of 1800 atoms and a mesh of 10×6×6 wave vectors. Distances are those of its static structure, with no thermal expansion.

#### Near contacts

Each row is a set of contacts that symmetry makes equal, in the first shell of its two elements. Two elements are listed if their shortest distance is within 1.25 times the larger of their nearest-neighbour distances. A shell ends at the widest gap in their distances that begins within 1.35 times the shortest. σ² is in Å². The last column is the share of the two atoms' separate motion at 300 K that their moving together removes.

| Pair | Length (Å) | In the primitive cell | σ² at 20 K | σ² at 100 K | σ² at 200 K | σ² at 300 K | σ² at 450 K | σ² at 600 K | Correlation |
| --- | --- | --- | --- | --- | --- | --- | --- | --- | --- |
| S–S | 2.063 | 1 | 0.0021 | 0.0021 | 0.0023 | 0.0026 | 0.0032 | 0.0040 | 98% |
| S–S | 2.066 | 1 | 0.0021 | 0.0021 | 0.0023 | 0.0026 | 0.0033 | 0.0040 | 97% |
| S–S | 2.066 | 1 | 0.0022 | 0.0022 | 0.0023 | 0.0027 | 0.0034 | 0.0042 | 95% |
| S–S | 2.066 | 1 | 0.0021 | 0.0021 | 0.0023 | 0.0026 | 0.0032 | 0.0040 | 95% |
| S–S | 2.067 | 1 | 0.0021 | 0.0021 | 0.0022 | 0.0026 | 0.0032 | 0.0040 | 96% |
| S–S | 2.067 | 1 | 0.0021 | 0.0021 | 0.0023 | 0.0026 | 0.0032 | 0.0040 | 96% |
| S–S | 2.067 | 1 | 0.0021 | 0.0021 | 0.0023 | 0.0026 | 0.0033 | 0.0041 | 95% |
| S–S | 2.069 | 1 | 0.0022 | 0.0022 | 0.0023 | 0.0026 | 0.0033 | 0.0041 | 97% |
| S–S | 2.069 | 1 | 0.0021 | 0.0021 | 0.0023 | 0.0026 | 0.0033 | 0.0041 | 97% |
| S–S | 2.069 | 1 | 0.0021 | 0.0021 | 0.0023 | 0.0026 | 0.0033 | 0.0040 | 98% |
| S–S | 2.069 | 1 | 0.0022 | 0.0022 | 0.0024 | 0.0027 | 0.0035 | 0.0043 | 96% |
| K–S | 3.020 | 1 | 0.0050 | 0.0060 | 0.0091 | 0.0127 | 0.0185 | 0.0243 | 80% |
| K–S | 3.086 | 1 | 0.0054 | 0.0075 | 0.0121 | 0.0172 | 0.0252 | 0.0332 | 84% |
| K–S | 3.121 | 1 | 0.0053 | 0.0079 | 0.0130 | 0.0186 | 0.0274 | 0.0362 | 78% |
| K–S | 3.143 | 1 | 0.0059 | 0.0083 | 0.0137 | 0.0197 | 0.0289 | 0.0382 | 74% |
| K–S | 3.147 | 1 | 0.0060 | 0.0097 | 0.0166 | 0.0240 | 0.0353 | 0.0468 | 62% |
| K–S | 3.158 | 1 | 0.0060 | 0.0088 | 0.0145 | 0.0209 | 0.0307 | 0.0407 | 70% |
| K–S | 3.163 | 1 | 0.0059 | 0.0085 | 0.0140 | 0.0202 | 0.0296 | 0.0392 | 66% |
| K–S | 3.176 | 1 | 0.0072 | 0.0115 | 0.0198 | 0.0288 | 0.0426 | 0.0565 | 81% |
| K–S | 3.206 | 1 | 0.0061 | 0.0096 | 0.0163 | 0.0235 | 0.0347 | 0.0460 | 63% |
| K–S | 3.207 | 1 | 0.0063 | 0.0113 | 0.0198 | 0.0288 | 0.0426 | 0.0564 | 53% |
| K–S | 3.230 | 1 | 0.0069 | 0.0111 | 0.0192 | 0.0278 | 0.0411 | 0.0545 | 68% |
| K–S | 3.235 | 1 | 0.0066 | 0.0111 | 0.0194 | 0.0282 | 0.0417 | 0.0554 | 67% |
| K–S | 3.246 | 1 | 0.0069 | 0.0102 | 0.0174 | 0.0251 | 0.0370 | 0.0491 | 61% |
| K–S | 3.250 | 1 | 0.0065 | 0.0109 | 0.0190 | 0.0276 | 0.0408 | 0.0540 | 58% |
| K–S | 3.273 | 1 | 0.0072 | 0.0134 | 0.0239 | 0.0350 | 0.0518 | 0.0688 | 58% |
| K–S | 3.275 | 1 | 0.0077 | 0.0126 | 0.0221 | 0.0323 | 0.0478 | 0.0634 | 61% |
| K–S | 3.290 | 1 | 0.0076 | 0.0131 | 0.0231 | 0.0338 | 0.0500 | 0.0664 | 60% |
| K–S | 3.366 | 1 | 0.0085 | 0.0164 | 0.0298 | 0.0438 | 0.0650 | 0.0864 | 57% |
| K–S | 3.373 | 1 | 0.0096 | 0.0180 | 0.0327 | 0.0481 | 0.0715 | 0.0950 | 60% |
| K–S | 3.383 | 1 | 0.0074 | 0.0157 | 0.0287 | 0.0422 | 0.0627 | 0.0832 | 32% |
| K–S | 3.385 | 1 | 0.0115 | 0.0287 | 0.0543 | 0.0805 | 0.1202 | 0.1600 | 40% |
| K–S | 3.485 | 1 | 0.0101 | 0.0229 | 0.0428 | 0.0634 | 0.0945 | 0.1256 | 40% |
| K–S | 3.486 | 1 | 0.0114 | 0.0246 | 0.0458 | 0.0678 | 0.1011 | 0.1345 | 29% |
| K–S | 3.502 | 1 | 0.0111 | 0.0279 | 0.0527 | 0.0782 | 0.1167 | 0.1553 | 36% |
| K–S | 3.509 | 1 | 0.0091 | 0.0178 | 0.0325 | 0.0479 | 0.0712 | 0.0947 | 39% |
| K–S | 3.530 | 1 | 0.0109 | 0.0234 | 0.0435 | 0.0644 | 0.0959 | 0.1276 | 29% |
| K–S | 3.548 | 1 | 0.0125 | 0.0291 | 0.0549 | 0.0814 | 0.1214 | 0.1616 | 15% |
| K–S | 3.629 | 1 | 0.0130 | 0.0346 | 0.0661 | 0.0982 | 0.1466 | 0.1952 | 3% |
| K–S | 3.722 | 1 | 0.0111 | 0.0252 | 0.0474 | 0.0702 | 0.1046 | 0.1392 | 21% |
| K–S | 3.749 | 1 | 0.0104 | 0.0231 | 0.0432 | 0.0639 | 0.0952 | 0.1266 | 23% |
| As–S | 2.153 | 1 | 0.0017 | 0.0018 | 0.0020 | 0.0023 | 0.0030 | 0.0038 | 96% |
| As–S | 2.156 | 1 | 0.0017 | 0.0018 | 0.0020 | 0.0023 | 0.0030 | 0.0038 | 97% |
| As–S | 2.173 | 1 | 0.0018 | 0.0018 | 0.0021 | 0.0025 | 0.0032 | 0.0041 | 96% |
| As–S | 2.176 | 1 | 0.0018 | 0.0018 | 0.0020 | 0.0024 | 0.0032 | 0.0040 | 97% |
| As–S | 2.182 | 1 | 0.0018 | 0.0019 | 0.0021 | 0.0025 | 0.0034 | 0.0043 | 96% |
| As–S | 2.190 | 1 | 0.0019 | 0.0019 | 0.0021 | 0.0026 | 0.0034 | 0.0043 | 97% |
| As–S | 2.192 | 1 | 0.0018 | 0.0019 | 0.0021 | 0.0025 | 0.0033 | 0.0042 | 96% |
| As–S | 2.202 | 1 | 0.0019 | 0.0020 | 0.0022 | 0.0027 | 0.0036 | 0.0046 | 96% |
| As–S | 2.205 | 1 | 0.0019 | 0.0019 | 0.0022 | 0.0026 | 0.0035 | 0.0044 | 96% |
| As–S | 2.220 | 1 | 0.0019 | 0.0020 | 0.0023 | 0.0028 | 0.0037 | 0.0047 | 97% |
| As–S | 2.232 | 1 | 0.0020 | 0.0020 | 0.0023 | 0.0028 | 0.0038 | 0.0048 | 96% |
| As–S | 2.251 | 1 | 0.0020 | 0.0021 | 0.0025 | 0.0030 | 0.0041 | 0.0052 | 93% |
| As–S | 2.256 | 1 | 0.0021 | 0.0021 | 0.0025 | 0.0031 | 0.0042 | 0.0054 | 94% |
| As–S | 2.266 | 1 | 0.0022 | 0.0023 | 0.0027 | 0.0034 | 0.0046 | 0.0059 | 93% |
| As–S | 2.272 | 1 | 0.0021 | 0.0022 | 0.0026 | 0.0032 | 0.0043 | 0.0055 | 93% |
| As–S | 2.274 | 1 | 0.0021 | 0.0022 | 0.0025 | 0.0032 | 0.0043 | 0.0055 | 94% |
| As–S | 2.274 | 1 | 0.0021 | 0.0022 | 0.0026 | 0.0032 | 0.0043 | 0.0056 | 93% |
| As–S | 2.276 | 1 | 0.0022 | 0.0022 | 0.0026 | 0.0033 | 0.0045 | 0.0058 | 97% |
| As–S | 2.278 | 1 | 0.0021 | 0.0022 | 0.0026 | 0.0033 | 0.0045 | 0.0058 | 95% |
| As–S | 2.284 | 1 | 0.0022 | 0.0023 | 0.0027 | 0.0034 | 0.0047 | 0.0060 | 94% |
| As–S | 2.290 | 1 | 0.0022 | 0.0023 | 0.0028 | 0.0035 | 0.0049 | 0.0062 | 96% |
| As–S | 2.290 | 1 | 0.0022 | 0.0023 | 0.0027 | 0.0035 | 0.0047 | 0.0061 | 96% |
| As–S | 2.290 | 1 | 0.0022 | 0.0023 | 0.0027 | 0.0034 | 0.0047 | 0.0060 | 95% |
| As–S | 2.292 | 1 | 0.0022 | 0.0023 | 0.0027 | 0.0035 | 0.0047 | 0.0061 | 94% |
| As–S | 2.293 | 1 | 0.0022 | 0.0023 | 0.0028 | 0.0035 | 0.0048 | 0.0062 | 95% |
| As–S | 2.296 | 1 | 0.0023 | 0.0023 | 0.0028 | 0.0036 | 0.0050 | 0.0064 | 93% |
| As–S | 2.298 | 1 | 0.0022 | 0.0023 | 0.0028 | 0.0036 | 0.0049 | 0.0063 | 95% |
| As–S | 2.301 | 1 | 0.0023 | 0.0024 | 0.0029 | 0.0037 | 0.0050 | 0.0065 | 95% |
| As–S | 2.302 | 1 | 0.0022 | 0.0024 | 0.0029 | 0.0036 | 0.0050 | 0.0064 | 93% |
| As–S | 2.304 | 1 | 0.0023 | 0.0024 | 0.0030 | 0.0039 | 0.0053 | 0.0069 | 93% |
| As–S | 2.306 | 1 | 0.0023 | 0.0024 | 0.0030 | 0.0038 | 0.0053 | 0.0068 | 96% |
| As–S | 2.307 | 1 | 0.0023 | 0.0024 | 0.0030 | 0.0038 | 0.0052 | 0.0067 | 94% |
| As–S | 2.308 | 1 | 0.0023 | 0.0024 | 0.0029 | 0.0037 | 0.0050 | 0.0065 | 92% |
| As–S | 2.310 | 1 | 0.0023 | 0.0024 | 0.0030 | 0.0038 | 0.0053 | 0.0068 | 95% |
| As–S | 2.316 | 1 | 0.0024 | 0.0025 | 0.0031 | 0.0040 | 0.0056 | 0.0072 | 94% |
| As–S | 2.320 | 1 | 0.0023 | 0.0025 | 0.0031 | 0.0040 | 0.0056 | 0.0072 | 90% |
| Rb–S | 3.181 | 1 | 0.0044 | 0.0065 | 0.0107 | 0.0154 | 0.0227 | 0.0300 | 78% |
| Rb–S | 3.272 | 1 | 0.0045 | 0.0068 | 0.0113 | 0.0163 | 0.0240 | 0.0318 | 68% |
| Rb–S | 3.338 | 1 | 0.0055 | 0.0107 | 0.0192 | 0.0281 | 0.0417 | 0.0553 | 65% |
| Rb–S | 3.353 | 1 | 0.0061 | 0.0103 | 0.0182 | 0.0266 | 0.0394 | 0.0523 | 80% |
| Rb–S | 3.360 | 1 | 0.0061 | 0.0126 | 0.0232 | 0.0341 | 0.0507 | 0.0674 | 81% |
| Rb–S | 3.401 | 1 | 0.0053 | 0.0102 | 0.0184 | 0.0269 | 0.0399 | 0.0529 | 51% |
| Rb–S | 3.404 | 1 | 0.0055 | 0.0097 | 0.0172 | 0.0252 | 0.0373 | 0.0495 | 70% |
| Rb–S | 3.411 | 1 | 0.0060 | 0.0129 | 0.0236 | 0.0348 | 0.0517 | 0.0687 | 47% |
| Rb–S | 3.427 | 1 | 0.0062 | 0.0110 | 0.0197 | 0.0289 | 0.0428 | 0.0569 | 68% |
| Rb–S | 3.437 | 1 | 0.0078 | 0.0153 | 0.0282 | 0.0417 | 0.0620 | 0.0825 | 59% |
| Rb–S | 3.449 | 1 | 0.0060 | 0.0116 | 0.0210 | 0.0309 | 0.0458 | 0.0609 | 62% |
| Rb–S | 3.463 | 1 | 0.0073 | 0.0144 | 0.0264 | 0.0389 | 0.0579 | 0.0769 | 55% |
| Rb–S | 3.468 | 1 | 0.0063 | 0.0127 | 0.0233 | 0.0343 | 0.0509 | 0.0677 | 48% |
| Rb–S | 3.478 | 1 | 0.0081 | 0.0160 | 0.0296 | 0.0437 | 0.0651 | 0.0865 | 74% |
| Rb–S | 3.498 | 1 | 0.0072 | 0.0136 | 0.0248 | 0.0365 | 0.0542 | 0.0721 | 44% |
| Rb–S | 3.506 | 1 | 0.0074 | 0.0199 | 0.0378 | 0.0561 | 0.0836 | 0.1113 | 26% |
| Rb–S | 3.507 | 1 | 0.0073 | 0.0174 | 0.0326 | 0.0482 | 0.0718 | 0.0955 | 55% |
| Rb–S | 3.522 | 1 | 0.0076 | 0.0156 | 0.0289 | 0.0427 | 0.0636 | 0.0846 | 52% |
| Rb–S | 3.539 | 1 | 0.0079 | 0.0212 | 0.0402 | 0.0597 | 0.0891 | 0.1185 | 19% |
| Rb–S | 3.555 | 1 | 0.0073 | 0.0147 | 0.0271 | 0.0399 | 0.0594 | 0.0790 | 49% |
| Rb–S | 3.565 | 1 | 0.0075 | 0.0152 | 0.0280 | 0.0412 | 0.0614 | 0.0816 | 54% |
| Rb–S | 3.576 | 1 | 0.0092 | 0.0211 | 0.0397 | 0.0588 | 0.0878 | 0.1168 | 52% |
| Rb–S | 3.592 | 1 | 0.0086 | 0.0212 | 0.0401 | 0.0595 | 0.0887 | 0.1181 | 58% |
| Rb–S | 3.613 | 1 | 0.0081 | 0.0169 | 0.0313 | 0.0462 | 0.0688 | 0.0915 | 31% |
| Rb–S | 3.619 | 1 | 0.0084 | 0.0200 | 0.0377 | 0.0559 | 0.0833 | 0.1109 | 30% |
| Rb–S | 3.633 | 1 | 0.0100 | 0.0244 | 0.0463 | 0.0688 | 0.1027 | 0.1366 | 36% |
| Rb–S | 3.655 | 1 | 0.0125 | 0.0439 | 0.0858 | 0.1281 | 0.1916 | 0.2553 | 23% |
| Rb–S | 3.668 | 1 | 0.0097 | 0.0271 | 0.0519 | 0.0772 | 0.1153 | 0.1535 | 42% |
| Rb–S | 3.698 | 1 | 0.0082 | 0.0227 | 0.0433 | 0.0643 | 0.0960 | 0.1278 | 19% |
| Rb–S | 3.797 | 1 | 0.0209 | 0.0764 | 0.1503 | 0.2247 | 0.3366 | 0.4486 | 23% |
| Rb–S | 3.842 | 1 | 0.0163 | 0.0574 | 0.1124 | 0.1678 | 0.2513 | 0.3348 | −15% |
| Ag–S | 2.468 | 1 | 0.0029 | 0.0034 | 0.0049 | 0.0067 | 0.0096 | 0.0126 | 91% |
| Ag–S | 2.515 | 1 | 0.0034 | 0.0045 | 0.0069 | 0.0097 | 0.0141 | 0.0186 | 88% |
| Ag–S | 2.555 | 1 | 0.0036 | 0.0052 | 0.0085 | 0.0121 | 0.0178 | 0.0235 | 88% |
| Ag–S | 2.558 | 1 | 0.0036 | 0.0050 | 0.0080 | 0.0113 | 0.0166 | 0.0219 | 81% |
| Ag–S | 2.571 | 1 | 0.0038 | 0.0055 | 0.0090 | 0.0128 | 0.0188 | 0.0248 | 81% |
| Ag–S | 2.620 | 1 | 0.0044 | 0.0077 | 0.0134 | 0.0194 | 0.0287 | 0.0381 | 81% |
| Ag–S | 2.623 | 1 | 0.0044 | 0.0076 | 0.0132 | 0.0192 | 0.0284 | 0.0377 | 75% |
| Hg–S | 2.440 | 1 | 0.0022 | 0.0026 | 0.0036 | 0.0048 | 0.0068 | 0.0089 | 89% |
| Hg–S | 2.450 | 1 | 0.0023 | 0.0027 | 0.0038 | 0.0051 | 0.0072 | 0.0095 | 90% |
| Hg–S | 2.479 | 1 | 0.0024 | 0.0030 | 0.0043 | 0.0059 | 0.0084 | 0.0111 | 90% |
| Hg–S | 2.506 | 1 | 0.0024 | 0.0029 | 0.0041 | 0.0055 | 0.0079 | 0.0104 | 91% |
| Hg–S | 2.518 | 1 | 0.0027 | 0.0032 | 0.0048 | 0.0066 | 0.0095 | 0.0124 | 89% |
| Hg–S | 2.543 | 1 | 0.0029 | 0.0037 | 0.0055 | 0.0077 | 0.0112 | 0.0148 | 91% |
| K–As | 3.613 | 1 | 0.0070 | 0.0148 | 0.0275 | 0.0406 | 0.0604 | 0.0804 | 47% |
| K–As | 3.738 | 1 | 0.0056 | 0.0100 | 0.0179 | 0.0262 | 0.0388 | 0.0516 | 62% |
| K–As | 3.757 | 1 | 0.0049 | 0.0074 | 0.0128 | 0.0185 | 0.0273 | 0.0362 | 64% |
| K–As | 3.957 | 1 | 0.0067 | 0.0130 | 0.0238 | 0.0350 | 0.0521 | 0.0692 | 45% |
| K–As | 3.990 | 1 | 0.0058 | 0.0102 | 0.0183 | 0.0268 | 0.0398 | 0.0529 | 53% |
| K–As | 4.080 | 1 | 0.0118 | 0.0341 | 0.0660 | 0.0984 | 0.1471 | 0.1960 | 21% |
| K–As | 4.086 | 1 | 0.0063 | 0.0122 | 0.0223 | 0.0328 | 0.0488 | 0.0649 | 49% |
| K–As | 4.100 | 1 | 0.0065 | 0.0120 | 0.0218 | 0.0321 | 0.0477 | 0.0634 | 60% |
| K–As | 4.133 | 1 | 0.0060 | 0.0128 | 0.0234 | 0.0345 | 0.0514 | 0.0683 | 59% |
| K–As | 4.201 | 1 | 0.0065 | 0.0133 | 0.0245 | 0.0361 | 0.0537 | 0.0714 | 55% |
| K–As | 4.235 | 1 | 0.0070 | 0.0149 | 0.0275 | 0.0407 | 0.0606 | 0.0806 | 45% |
| K–As | 4.237 | 1 | 0.0069 | 0.0135 | 0.0247 | 0.0364 | 0.0542 | 0.0721 | 57% |
| K–As | 4.407 | 1 | 0.0094 | 0.0224 | 0.0426 | 0.0633 | 0.0945 | 0.1257 | 22% |
| K–Ag | 3.365 | 1 | 0.0066 | 0.0126 | 0.0231 | 0.0341 | 0.0507 | 0.0675 | 61% |
| K–Ag | 3.612 | 1 | 0.0082 | 0.0210 | 0.0401 | 0.0596 | 0.0890 | 0.1185 | 40% |
| K–Ag | 4.417 | 1 | 0.0096 | 0.0249 | 0.0479 | 0.0712 | 0.1064 | 0.1417 | 40% |
| K–Hg | 3.735 | 1 | 0.0065 | 0.0152 | 0.0287 | 0.0426 | 0.0635 | 0.0845 | 42% |
| Rb–Hg | 3.646 | 1 | 0.0044 | 0.0107 | 0.0205 | 0.0304 | 0.0455 | 0.0605 | 59% |
| Rb–Hg | 4.454 | 1 | 0.0093 | 0.0337 | 0.0665 | 0.0995 | 0.1490 | 0.1986 | 19% |

Where a shell is narrow, a measurement sees its thermal σ² and the static variance of its lengths added together. By kind, and split at any gap of over 0.2 Å, these are:

| Pair | Contacts in the primitive cell | Mean length (Å) | Static variance (Å²) | Thermal σ² at 20 K (Å²) | At 300 K | Range of lengths (Å) | Range of σ² at 300 K |
| --- | --- | --- | --- | --- | --- | --- | --- |
| S–S | 11 | 2.067 | 0.0000 | 0.0021 | 0.0026 | 2.063 to 2.069 | 0.0026 to 0.0027 |
| K–S | 30 | 3.330 | 0.0348 | 0.0082 | 0.0425 | 3.020 to 3.749 | 0.0127 to 0.0982 |
| As–S | 36 | 2.259 | 0.0026 | 0.0021 | 0.0032 | 2.153 to 2.320 | 0.0023 to 0.0040 |
| Rb–S | 31 | 3.511 | 0.0201 | 0.0080 | 0.0549 | 3.181 to 3.842 | 0.0154 to 0.2247 |
| Ag–S | 7 | 2.559 | 0.0026 | 0.0037 | 0.0130 | 2.468 to 2.623 | 0.0067 to 0.0194 |
| Hg–S | 6 | 2.489 | 0.0013 | 0.0025 | 0.0059 | 2.440 to 2.543 | 0.0048 to 0.0077 |
| K–As | 13 | 4.041 | 0.0474 | 0.0070 | 0.0401 | 3.613 to 4.407 | 0.0185 to 0.0984 |
| K–Ag from 3.37 Å | 1 | 3.365 | 0.0000 | 0.0066 | 0.0341 | 3.365 to 3.365 | 0.0341 to 0.0341 |
| K–Ag from 3.61 Å | 1 | 3.612 | 0.0000 | 0.0082 | 0.0596 | 3.612 to 3.612 | 0.0596 to 0.0596 |
| K–Ag from 4.42 Å | 1 | 4.417 | 0.0000 | 0.0096 | 0.0712 | 4.417 to 4.417 | 0.0712 to 0.0712 |
| K–Hg | 1 | 3.735 | 0.0000 | 0.0065 | 0.0426 | 3.735 to 3.735 | 0.0426 to 0.0426 |
| Rb–Hg from 3.65 Å | 1 | 3.646 | 0.0000 | 0.0044 | 0.0304 | 3.646 to 3.646 | 0.0304 to 0.0304 |
| Rb–Hg from 4.45 Å | 1 | 4.454 | 0.0000 | 0.0093 | 0.0995 | 4.454 to 4.454 | 0.0995 to 0.0995 |

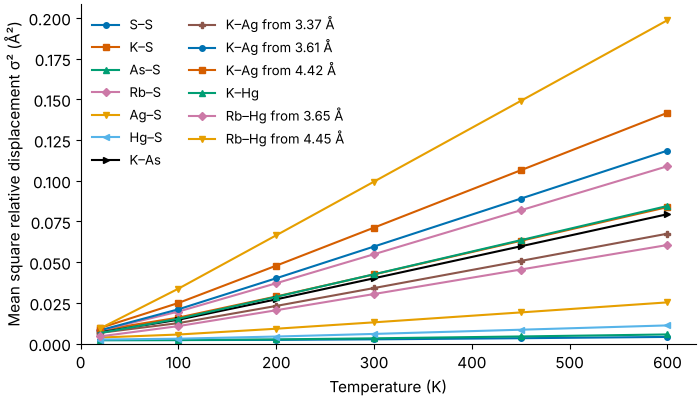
The mean σ² of each kind of near contact in S62. A stiff bond has a small value that rises slowly.

#### Pair distribution

Every pair within 13.5 Å adds a Gaussian of variance σ² at its distance. With ρᵢⱼ(r) the pairs of two elements per Å and per atom, each counted from both of its atoms, ρ the atoms per Å³ and w an element's weight, G(r) = Σ wᵢ·wⱼ·ρᵢⱼ(r)/(⟨w⟩²·r) − 4πr·ρ. Here ρ = 1/26.332. For X-rays w is taken as the atomic number, and for neutrons it is the natural element's scattering length in pymatgen's table. At 300 K, in 1/Å²:

| r (Å) | X-rays | neutrons |
| --- | --- | --- |
| 1.20 | −0.57 | −0.57 |
| 1.30 | −0.62 | −0.62 |
| 1.40 | −0.67 | −0.67 |
| 1.50 | −0.72 | −0.72 |
| 1.60 | −0.76 | −0.76 |
| 1.70 | −0.81 | −0.81 |
| 1.80 | −0.86 | −0.86 |
| 1.90 | −0.90 | −0.90 |
| 2.00 | −0.69 | −0.69 |
| 2.10 | −0.18 | −0.16 |
| 2.20 | 0.79 | 0.95 |
| 2.30 | 1.23 | 1.41 |
| 2.40 | −0.01 | −0.10 |
| 2.50 | 0.00 | −0.23 |
| 2.60 | −0.57 | −0.72 |
| 2.70 | −1.03 | −1.09 |
| 2.80 | −1.17 | −1.20 |
| 2.90 | −1.12 | −1.14 |
| 3.00 | −0.90 | −0.90 |
| 3.10 | −0.45 | −0.45 |
| 3.20 | 0.16 | 0.18 |
| 3.30 | 0.75 | 0.78 |
| 3.40 | 1.08 | 1.09 |
| 3.50 | 1.10 | 1.08 |
| 3.60 | 0.93 | 0.87 |
| 3.70 | 0.72 | 0.65 |
| 3.80 | 0.53 | 0.49 |
| 3.90 | 0.49 | 0.49 |
| 4.00 | 0.55 | 0.61 |
| 4.10 | 0.50 | 0.61 |
| 4.20 | 0.26 | 0.35 |
| 4.30 | −0.06 | 0.00 |
| 4.40 | −0.29 | −0.25 |
| 4.50 | −0.44 | −0.43 |
| 4.60 | −0.55 | −0.55 |
| 4.70 | −0.61 | −0.62 |
| 4.80 | −0.63 | −0.64 |
| 4.90 | −0.56 | −0.57 |
| 5.00 | −0.36 | −0.37 |
| 5.10 | −0.17 | −0.18 |
| 5.20 | −0.10 | −0.11 |
| 5.30 | −0.02 | −0.03 |
| 5.40 | 0.08 | 0.07 |
| 5.50 | 0.14 | 0.14 |
| 5.60 | 0.17 | 0.19 |
| 5.70 | 0.20 | 0.24 |
| 5.80 | 0.22 | 0.26 |
| 5.90 | 0.18 | 0.24 |
| 6.00 | 0.10 | 0.15 |
| 6.10 | −0.03 | 0.03 |
| 6.20 | −0.15 | −0.09 |
| 6.30 | −0.24 | −0.18 |
| 6.40 | −0.29 | −0.24 |
| 6.50 | −0.31 | −0.28 |
| 6.60 | −0.29 | −0.27 |
| 6.70 | −0.20 | −0.20 |
| 6.80 | −0.06 | −0.07 |
| 6.90 | 0.11 | 0.10 |
| 7.00 | 0.25 | 0.25 |
| 7.10 | 0.34 | 0.33 |
| 7.20 | 0.38 | 0.36 |
| 7.30 | 0.39 | 0.35 |
| 7.40 | 0.37 | 0.30 |
| 7.50 | 0.27 | 0.20 |
| 7.60 | 0.13 | 0.06 |
| 7.70 | −0.01 | −0.08 |
| 7.80 | −0.10 | −0.18 |
| 7.90 | −0.15 | −0.23 |
| 8.00 | −0.15 | −0.23 |

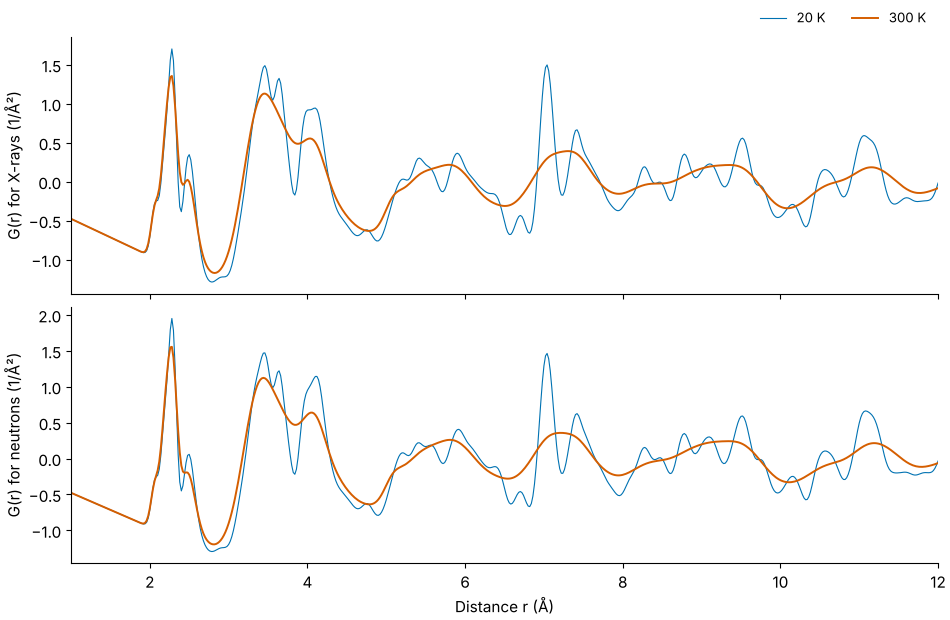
The reduced pair distribution function of S62 at 20 and 300 K, weighted for X-rays and for neutrons. The peaks' widths come from harmonic vibration alone, with no instrument's blur.

#### Kinetic energies and isotopes

An atom's kinetic energy K is half of its share of every mode's energy, and its mean force constant is its mass times its mean square angular frequency. K exceeds the classical 3kT/2 by an amount that, when hot, goes as the force constant over the mass, so among one element's sites the stiffest draws the heavy isotopes most. Modes too soft to count elsewhere are given their classical energy here. For a nominal isotope one unit heavier than the element's mean mass m, whether or not it has one, ln β = (K/kT − 3/2)/(m + 1), to first order in the mass. For the first site below at 300 K that is (43.423/25.852 − 1.5)/(32.06 + 1) = 5.43×10⁻³. Between two phases at equilibrium the difference of their 1000 ln β is the vibrational part of the fractionation, per thousand. In the heaviest elements the nucleus's size matters more.

| Element | Atoms | Nearest neighbour (Å) | K at 20 K (meV) | K at 300 K | K at 600 K | Force constant (N/m) | 1000 ln β at 300 K | At 600 K |
| --- | --- | --- | --- | --- | --- | --- | --- | --- |
| S | 1 | 2.205 | 20.689 | 43.423 | 79.955 | 123 | 5.43 | 1.40 |
| S | 1 | 2.202 | 20.480 | 43.325 | 79.902 | 121 | 5.32 | 1.37 |
| S | 1 | 2.067 | 22.966 | 44.679 | 80.644 | 160 | 6.90 | 1.81 |
| S | 1 | 2.067 | 22.138 | 44.566 | 80.589 | 157 | 6.77 | 1.77 |
| S | 1 | 2.220 | 20.680 | 43.300 | 79.888 | 120 | 5.29 | 1.36 |
| S | 1 | 2.173 | 20.694 | 43.435 | 79.968 | 124 | 5.45 | 1.41 |
| S | 1 | 2.069 | 24.100 | 45.046 | 80.834 | 169 | 7.33 | 1.92 |
| S | 1 | 2.069 | 22.860 | 44.536 | 80.563 | 155 | 6.74 | 1.76 |
| S | 1 | 2.067 | 22.226 | 44.483 | 80.543 | 154 | 6.67 | 1.75 |
| S | 1 | 2.066 | 22.819 | 44.572 | 80.585 | 156 | 6.78 | 1.77 |
| S | 1 | 2.067 | 22.571 | 44.495 | 80.546 | 154 | 6.69 | 1.75 |
| S | 1 | 2.066 | 22.684 | 44.729 | 80.674 | 161 | 6.96 | 1.82 |
| S | 1 | 2.176 | 20.987 | 43.528 | 80.016 | 127 | 5.56 | 1.44 |
| S | 1 | 2.156 | 18.296 | 42.897 | 79.701 | 111 | 4.82 | 1.25 |
| S | 1 | 2.063 | 22.697 | 44.667 | 80.641 | 159 | 6.89 | 1.80 |
| S | 1 | 2.069 | 23.017 | 44.768 | 80.691 | 162 | 7.01 | 1.83 |
| S | 1 | 2.232 | 20.381 | 43.463 | 79.975 | 124 | 5.48 | 1.42 |
| S | 1 | 2.182 | 19.691 | 43.147 | 79.820 | 117 | 5.11 | 1.32 |
| S | 1 | 2.069 | 21.703 | 44.194 | 80.388 | 146 | 6.34 | 1.66 |
| S | 1 | 2.069 | 22.158 | 44.517 | 80.561 | 155 | 6.72 | 1.76 |
| S | 1 | 2.069 | 22.256 | 44.341 | 80.462 | 150 | 6.51 | 1.70 |
| S | 1 | 2.266 | 21.230 | 43.369 | 79.914 | 121 | 5.37 | 1.38 |
| S | 1 | 2.063 | 22.738 | 44.690 | 80.652 | 160 | 6.92 | 1.81 |
| S | 1 | 2.256 | 22.478 | 43.833 | 80.158 | 134 | 5.91 | 1.52 |
| S | 1 | 2.190 | 19.806 | 43.163 | 79.824 | 117 | 5.13 | 1.33 |
| S | 1 | 2.153 | 18.039 | 43.030 | 79.777 | 115 | 4.98 | 1.30 |
| S | 1 | 2.069 | 22.948 | 44.644 | 80.620 | 158 | 6.86 | 1.79 |
| S | 1 | 2.067 | 22.838 | 44.644 | 80.624 | 158 | 6.86 | 1.80 |
| S | 1 | 2.251 | 20.907 | 43.451 | 79.966 | 124 | 5.47 | 1.41 |
| S | 1 | 2.192 | 20.229 | 43.239 | 79.863 | 119 | 5.22 | 1.35 |
| S | 1 | 2.066 | 23.991 | 44.809 | 80.701 | 162 | 7.06 | 1.84 |
| S | 1 | 2.066 | 21.967 | 44.374 | 80.484 | 151 | 6.55 | 1.71 |
| S | 1 | 2.067 | 22.530 | 44.543 | 80.571 | 156 | 6.75 | 1.76 |
| S | 1 | 2.066 | 23.372 | 44.808 | 80.710 | 163 | 7.06 | 1.84 |
| S | 1 | 2.069 | 22.928 | 44.576 | 80.582 | 156 | 6.78 | 1.77 |
| S | 1 | 2.066 | 23.466 | 44.875 | 80.747 | 165 | 7.13 | 1.87 |
| K | 1 | 3.020 | 10.573 | 39.913 | 78.128 | 36 | 1.10 | 0.28 |
| K | 1 | 3.143 | 8.344 | 39.463 | 77.900 | 21 | 0.66 | 0.17 |
| K | 1 | 3.147 | 8.770 | 39.537 | 77.938 | 24 | 0.73 | 0.18 |
| K | 1 | 3.121 | 10.570 | 39.857 | 78.099 | 34 | 1.04 | 0.26 |
| As | 1 | 2.202 | 15.960 | 42.119 | 79.282 | 207 | 1.70 | 0.44 |
| As | 1 | 2.173 | 16.063 | 42.121 | 79.284 | 208 | 1.70 | 0.44 |
| As | 1 | 2.220 | 15.901 | 42.004 | 79.221 | 200 | 1.64 | 0.42 |
| As | 1 | 2.205 | 16.002 | 42.089 | 79.266 | 206 | 1.69 | 0.44 |
| As | 1 | 2.156 | 15.957 | 42.208 | 79.333 | 214 | 1.75 | 0.45 |
| As | 1 | 2.182 | 15.908 | 41.987 | 79.213 | 199 | 1.63 | 0.42 |
| As | 1 | 2.232 | 15.774 | 41.996 | 79.217 | 200 | 1.64 | 0.42 |
| As | 1 | 2.176 | 16.366 | 42.285 | 79.372 | 218 | 1.79 | 0.46 |
| As | 1 | 2.153 | 15.590 | 42.122 | 79.290 | 209 | 1.70 | 0.44 |
| As | 1 | 2.192 | 16.465 | 42.263 | 79.359 | 217 | 1.78 | 0.46 |
| As | 1 | 2.251 | 16.002 | 41.969 | 79.201 | 197 | 1.63 | 0.42 |
| As | 1 | 2.190 | 16.061 | 42.166 | 79.308 | 211 | 1.73 | 0.45 |
| Rb | 1 | 3.360 | 4.857 | 38.992 | 77.663 | 15 | 0.10 | 0.02 |
| Rb | 1 | 3.181 | 6.448 | 39.183 | 77.759 | 28 | 0.18 | 0.05 |
| Rb | 1 | 3.404 | 5.932 | 39.096 | 77.716 | 22 | 0.14 | 0.04 |
| Rb | 1 | 3.272 | 6.434 | 39.164 | 77.749 | 26 | 0.17 | 0.04 |
| Ag | 1 | 2.468 | 7.314 | 39.464 | 77.903 | 60 | 0.24 | 0.06 |
| Ag | 1 | 2.558 | 6.671 | 39.310 | 77.824 | 46 | 0.19 | 0.05 |
| Hg | 1 | 2.479 | 6.056 | 39.280 | 77.810 | 81 | 0.10 | 0.02 |
| Hg | 1 | 2.440 | 6.669 | 39.417 | 77.881 | 104 | 0.12 | 0.03 |

### Limits

As a test, six supercells were drawn from the harmonic phonons' own distribution of displacements, with zero-point motion. This is the rms force that the harmonic constants miss in them, as a share of the whole, at the first of 100, 300 and 600 K where it passes 40%. The test's supercell is smaller than the phonons', and has harmonic constants of its own. A large share need not shift an element's mean frequency much.

| T (K) | All atoms of S62 | S | K | As | Rb | Ag | Hg |
| --- | --- | --- | --- | --- | --- | --- | --- |
| 300 | 40% | 39% | 74% | 33% | 68% | 41% | 42% |
| 600 | 49% | 48% | 68% | 43% | 71% | 56% | 50% |

The motion is harmonic, so the peaks are symmetric. These values have no error bar of their own. With the force constants interpolated between the supercell's own wave vectors, S62 has imaginary modes down to 0.18i THz, which are left out of any sum that meets them. At q = (1/2, 1/2, 0) in the conventional cell's reciprocal axes, interpolation gives 0.18i THz, and a supercell that holds that wave vector gives 0.06i THz. That is too slight to show an instability. In S62 49% of the rms force at 600 K isn't harmonic, so its values at that temperature and above are rough. For K in S62 74% of the rms force isn't harmonic at 300 K, so that element's motion is rough from there. No separate long-range electric term is added to the phonons, so the splitting of longitudinal from transverse optical modes is missing at Γ and rough near it. The K–S shell has no clear end, as the next distance after 3.749 Å is 3.936 Å. The Rb–S shell has no clear end, as the next distance after 3.842 Å is 3.993 Å. Neutrons are strongly absorbed by natural Hg, and that absorption is left out.

## Optical properties of K2Rb2AgHgAs6S18 in polymorph S62

It is one ordered structure, in space group P1.

#### Set-up

The cell has 60 atoms, and these vectors in Å, which fix the axes x, y and z and all fractional coordinates: a₁ = (7.1144, 0.0052, 0.0278); a₂ = (-0.1587, 14.9348, -0.0429); a₃ = (-2.2502, -0.2619, 15.0345). The ground state is that of r²SCAN+rVV10 in VASP, at 600 eV on a 3×1×1 mesh, with 546 valence electrons.

```
       N       E                     dE             d eps       ncg     rms          rms(c)
DAV:   1    -0.711028510217E+03   -0.71103E+03   -0.15288E+01  1728   0.191E+01    0.602E+00
DAV:   2    -0.710828158685E+03    0.20035E+00   -0.29128E+00  1888   0.943E+00    0.198E+01
DAV:   3    -0.710840679433E+03   -0.12521E-01   -0.34537E-01  2176   0.161E+00    0.175E+01
DAV:   4    -0.710836765863E+03    0.39136E-02   -0.51028E-02  2512   0.929E-01    0.963E+00
DAV:   5    -0.710759896924E+03    0.76869E-01   -0.12847E-01  2088   0.345E+00    0.189E+00
DAV:   6    -0.710770881168E+03   -0.10984E-01   -0.25516E-01  2376   0.176E+00    0.307E+00
DAV:   7    -0.710767580781E+03    0.33004E-02   -0.45069E-02  2032   0.147E+00    0.274E+00
DAV:   8    -0.710769044623E+03   -0.14638E-02   -0.16193E-02  1864   0.271E-01    0.233E+00
DAV:   9    -0.710769174111E+03   -0.12949E-03   -0.24925E-03  2432   0.244E-01    0.185E+00
DAV:  10    -0.710769453104E+03   -0.27899E-03   -0.23796E-03  2096   0.213E-01    0.917E-01
DAV:  11    -0.710769145633E+03    0.30747E-03   -0.40408E-04  1736   0.112E-01    0.670E-01
DAV:  12    -0.710768891255E+03    0.25438E-03   -0.43230E-04  1872   0.937E-02    0.372E-01
DAV:  13    -0.710768782598E+03    0.10866E-03   -0.26678E-04  1760   0.586E-02    0.265E-01
DAV:  14    -0.710768698031E+03    0.84567E-04   -0.47823E-05  1080   0.655E-02    0.174E-01
DAV:  15    -0.710768651716E+03    0.46315E-04   -0.34500E-04  1776   0.901E-02    0.970E-02
DAV:  16    -0.710768663510E+03   -0.11794E-04   -0.12241E-04  1192   0.312E-02
   1 F= -.71076866E+03 E0= -.71076866E+03  d E =-.202629E-17
```

Its density was then held while many empty bands were found on other meshes. ε₂ is the sum of the squared dipoles of all the vertical transitions at each energy, broadened by Gaussians of 0.1 eV, since tetrahedra need too much memory in so large a cell. This treats electrons and holes as independent, so it has no excitons, no local fields and no transitions that need a phonon. These are the optical run's main settings.

```
ENCUT = 600
NBANDS = 709
ISMEAR = 0
SIGMA = 0.1
METAGGA = R2SCAN
LUSE_VDW = True
BPARAM = 11.95
CPARAM = 0.0093
ICHARG = 11
LOPTICS = True
OMEGAMAX = 120
NEDOS = 12001
CSHIFT = 1e-06
```

#### Convergence

On the 2×1×1 mesh VASP's real part begins with the static tensor:

```
  frequency dependent      REAL DIELECTRIC FUNCTION (independent particle, no local field effects) density-density
     E(ev)        X           Y           Z
    0.000000    6.002800    5.987092    6.408432
```

On the 3×2×2 mesh VASP's real part begins with the static tensor:

```
  frequency dependent      REAL DIELECTRIC FUNCTION (independent particle, no local field effects) density-density
     E(ev)        X           Y           Z
    0.000000    5.977060    5.959291    6.353109
```

| Mesh | Distinct points | Bands | Complete to (eV) | Least direct gap (eV) | ε₁(0) along x | Along y | Along z | Mean |
| --- | --- | --- | --- | --- | --- | --- | --- | --- |
| 2×1×1 | 2 | 720 | 21.67 | 1.751 | 6.001 | 5.986 | 6.407 | 6.131 |
| 3×2×2 | 8 | 720 | 21.67 | 1.725 | 5.976 | 5.958 | 6.352 | 6.095 |

A run is complete up to its top band's lowest level, measured from the valence top. VASP rounds the number of bands up to suit its processors, so two meshes can have unlike numbers. The finer mesh is the one used from here on. As a check, the static limit was also summed directly from the dipoles at the mesh's points, as ε = 1 + (8π e²/V) Σ w r²/ΔE, where r² is the squared dipole as a mean over x, y and z, with e² = 14.400 eV Å, V = 1598.31 Å³ and w each point's weight with its spins. That gives 6.095, against 6.096 from VASP. Up to 19 eV, where both runs are complete, this sum is 6.034 on the coarser mesh and 5.998 on the finer. The table shows how this sum and the oscillator strengths build up with the transitions' energy.

| Up to (eV) | ε₁(0) so far | Electrons' worth of strength |
| --- | --- | --- |
| 2 | 1.026 | 0.10 |
| 3 | 1.429 | 3.47 |
| 4 | 2.477 | 18.50 |
| 5 | 3.295 | 37.55 |
| 6 | 3.885 | 58.05 |
| 7 | 4.376 | 82.17 |
| 8 | 4.812 | 110.52 |
| 9 | 5.208 | 143.58 |
| 10 | 5.455 | 169.23 |
| 12 | 5.721 | 205.89 |
| 14 | 5.859 | 232.37 |
| 16 | 5.924 | 249.17 |
| 18 | 5.976 | 266.45 |
| 20 | 6.018 | 284.33 |
| 22 | 6.051 | 300.84 |
| 24 | 6.073 | 314.17 |
| 26 | 6.083 | 321.55 |
| 28 | 6.088 | 325.75 |
| 30 | 6.091 | 328.06 |
| all | 6.095 | 338.30 |

A complete set of bands would give about the cell's 546 electrons, so 208 are missing, all in transitions above 21.67 eV. One electron's strength at the energy ΔE adds (4π e² ħ²/mV)/ΔE² = 0.86 eV²/ΔE² to the static permittivity. So the permittivity here is too low, by at most 208 × 0.86/21.67² = 0.38, and by less as far as those transitions lie higher.

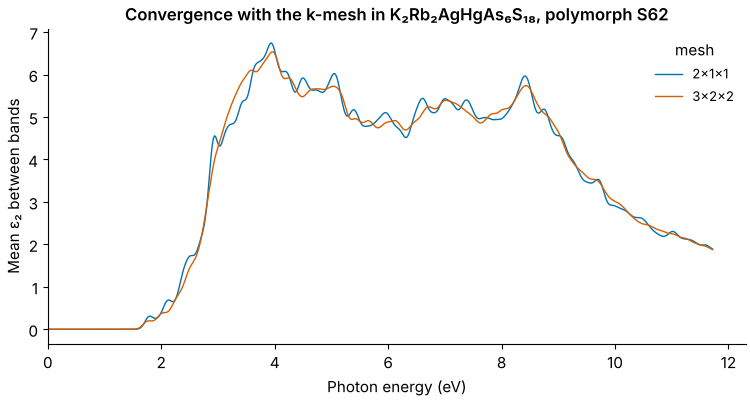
The mean ε₂ of transitions between bands on each k-mesh, as calculated, with no shift and no further smoothing.

#### The gap

The band edges were sought on the finer mesh and in a further run at the held density, at Γ and at the band edges' own points. These are VASP's levels in eV round the gap, where the edges and the least direct gap lie.

```
 k-point     2 :       0.0000    0.5000    0.5000
  band No.  band energies     occupation
    272       2.2502      2.00000
    273       2.3236      2.00000
    274       4.0631      0.00000
    275       4.3179      0.00000
 k-point     3 :       0.0000    0.0000    0.0000
  band No.  band energies     occupation
    272       2.2195      2.00000
    273       2.2653      2.00000
    274       4.0162      0.00000
    275       4.2451      0.00000
 k-point     1 :       0.0000    0.0000    0.5000
  band No.  band energies     occupation
    272       2.2644      2.00000
    273       2.3216      2.00000
    274       4.0470      0.00000
    275       4.2968      0.00000
```

So r²SCAN+rVV10 has the valence top at (0, 0.5, 0.5) and the conduction bottom at Γ, and its gap is 4.0162 − 2.3236 = 1.693 eV. The least direct gap is 1.725 eV, at (0, 0, 0.5).

A semilocal functional tends to make gaps too narrow, so the levels were calculated again in the hybrid HSE06. A gap needs fewer k-points than a spectrum does. It was run at 500 eV on a 3×1×1 mesh, with the band edges' own points added at no weight where the mesh lacks them. r²SCAN was run first with the same settings and no rVV10, to give the starting orbitals and a gap to compare with.

```
 k-point     3 :       0.0000    0.5000    0.5000
  band No.  band energies     occupation
    272       2.2700      2.00000
    273       2.3447      2.00000
    274       4.0935      0.00000
    275       4.3537      0.00000
 k-point     1 :       0.0000    0.0000    0.0000
  band No.  band energies     occupation
    272       2.2418      2.00000
    273       2.2871      2.00000
    274       4.0493      0.00000
    275       4.2803      0.00000
```

Its gap is 4.0493 − 2.3447 = 1.705 eV, and its least direct gap among these few points 1.749 eV. The hybrid then took these settings and cycles.

```
ENCUT = 500
NBANDS = 320
GGA = PE
LHFCALC = True
HFSCREEN = 0.20787
PRECFOCK = Fast
```

```
       N       E                     dE             d eps       ncg     rms          rms(c)
DAV:   1    -0.305031011447E+03   -0.30503E+03   -0.19367E+01  2320   0.162E+01    0.852E+00
DAV:   2    -0.305228463827E+03   -0.19745E+00   -0.16304E+00  2912   0.405E+00    0.949E+00
DAV:   3    -0.305200711992E+03    0.27752E-01   -0.10028E-01  3040   0.122E+00    0.743E+00
DAV:   4    -0.305181403113E+03    0.19309E-01   -0.37709E-02  2688   0.722E-01    0.598E+00
DAV:   5    -0.305172757996E+03    0.86451E-02   -0.87951E-03  2112   0.374E-01    0.440E+00
DAV:   6    -0.305167858833E+03    0.48992E-02   -0.25739E-03  1472   0.204E-01    0.326E+00
DAV:   7    -0.305165083648E+03    0.27752E-02   -0.12658E-03  1248   0.169E-01    0.242E+00
DAV:   8    -0.305163566257E+03    0.15174E-02   -0.96506E-04  1104   0.163E-01    0.181E+00
DAV:   9    -0.305162763241E+03    0.80302E-03   -0.88557E-04  1104   0.151E-01    0.134E+00
DAV:  10    -0.305162356171E+03    0.40707E-03   -0.67863E-04  1104   0.132E-01
   1 F= -.30516236E+03 E0= -.30516236E+03  d E =-.446766E-45
```

These are its levels at every point that was run.

```
 k-point     1 :       0.0000    0.0000    0.0000
  band No.  band energies     occupation
    272       1.8710      2.00000
    273       1.9289      2.00000
    274       4.3427      0.00000
    275       4.5564      0.00000
 k-point     2 :       0.3333    0.0000    0.0000
  band No.  band energies     occupation
    272       1.8193      2.00000
    273       1.9140      2.00000
    274       4.4490      0.00000
    275       4.8137      0.00000
 k-point     3 :       0.0000    0.5000    0.5000
  band No.  band energies     occupation
    272       1.9024      2.00000
    273       2.0149      2.00000
    274       4.3899      0.00000
    275       4.6340      0.00000
```

The valence top lies at (0, 0.5, 0.5) and the conduction bottom at Γ, so the gap is 4.3427 − 2.0149 = 2.328 eV. Among these points the least direct gap is 2.375 eV, at (0, 0.5, 0.5). At the same settings the hybrid thus changes the gap by +0.623 eV. Those settings, with no rVV10, a lower cutoff and fewer points, take the gap from r²SCAN+rVV10's 1.693 to 1.705 eV, which no error bar here covers. Against the gap of the spectrum's own bands, HSE06's lies 2.3278 − 1.6926 = 0.6352 eV higher. Moving all their empty levels up by that puts their least direct gap at 1.725 + 0.635 = 2.36 eV.

For an error bar both were run again on a 2×1×1 mesh. First r²SCAN, then HSE06:

```
 k-point     3 :       0.0000    0.5000    0.5000
  band No.  band energies     occupation
    272       2.2706      2.00000
    273       2.3451      2.00000
    274       4.0942      0.00000
    275       4.3537      0.00000
 k-point     1 :       0.0000    0.0000    0.0000
  band No.  band energies     occupation
    272       2.2423      2.00000
    273       2.2877      2.00000
    274       4.0499      0.00000
    275       4.2804      0.00000
```

```
 k-point     3 :       0.0000    0.5000    0.5000
  band No.  band energies     occupation
    272       1.9031      2.00000
    273       2.0160      2.00000
    274       4.3906      0.00000
    275       4.6347      0.00000
 k-point     1 :       0.0000    0.0000    0.0000
  band No.  band energies     occupation
    272       1.8710      2.00000
    273       1.9298      2.00000
    274       4.3434      0.00000
    275       4.5573      0.00000
```

Here the gaps are 4.0499 − 2.3451 = 1.705 eV and 4.3434 − 2.0160 = 2.327 eV, so the hybrid's change is +0.623 eV. HSE06's gaps on the two meshes differ by |2.3278 − 2.3274| = 0.0004 eV.

Heavy atoms' orbitals make up part of the band edges, so r²SCAN was also run with spinors and spin–orbit coupling, self-consistently on a 2×1×1 mesh with the band edges' own points added. These are the edges without the coupling, and then with it, where each level holds one electron.

```
 k-point     3 :       0.0000    0.5000    0.5000
  band No.  band energies     occupation
    272       2.1452      2.00000
    273       2.2197      2.00000
    274       3.9687      0.00000
    275       4.2282      0.00000
 k-point     1 :       0.0000    0.0000    0.0000
  band No.  band energies     occupation
    272       2.1169      2.00000
    273       2.1623      2.00000
    274       3.9245      0.00000
    275       4.1549      0.00000
```

```
 k-point     3 :       0.0000    0.5000    0.5000
  band No.  band energies     occupation
    543       2.1479      1.00000
    544       2.1479      1.00000
    545       2.2229      1.00000
    546       2.2229      1.00000
    547       3.9653      0.00000
    548       3.9653      0.00000
    549       4.2245      0.00000
    550       4.2245      0.00000
 k-point     1 :       0.0000    0.0000    0.0000
  band No.  band energies     occupation
    543       2.1219      1.00000
    544       2.1219      1.00000
    545       2.1664      1.00000
    546       2.1664      1.00000
    547       3.9215      0.00000
    548       3.9215      0.00000
    549       4.1511      0.00000
    550       4.1511      0.00000
```

The gap goes from 3.9245 − 2.2197 = 1.705 eV to 3.9215 − 2.2229 = 1.699 eV, a change of -0.006 eV. Added to HSE06's gap, that gives 2.32 eV. The spectrum below leaves the coupling out.

#### Which transitions are allowed

A transition's oscillator strength along an axis is f = ΔE |r|² / (ħ²/2m), with r the dipole between its two states, read from VASP's file WAVEDER. It is added up over degenerate levels, for one spin. ħ²/2m is 3.810 eV Å². Here and below, physical constants are CODATA's. V1 is the highest filled band and C1 the lowest empty one. Here a transition counts as allowed if f reaches 0.05 along some axis, as forbidden if it stays under 0.001, and as weak in between. These are the lowest at the points of the further run, among those from at most the 11 highest filled bands to at most the 7 lowest empty ones, with r²SCAN+rVV10's own energies.

At (0, 0, 0.5):

| ΔE (eV) | From | To | r² along x, y, z (Å²) | f along x | f along y | f along z | Kind |
| --- | --- | --- | --- | --- | --- | --- | --- |
| 1.725 | V1 (S p 55%, Ag d 15% and As p 14%) | C1 (S p 35%, Hg s 29% and As p 13%) | 0.0000, 0.0264, 0.5003 | 0.0000 | 0.0120 | 0.2266 | allowed |
| 1.783 | V2 (S p 53%, Ag d 19% and As p 16%) | C1 (S p 35%, Hg s 29% and As p 13%) | 0.0006, 0.0395, 0.0256 | 0.0003 | 0.0185 | 0.0120 | weak |
| 1.917 | V3 (S p 50% and Ag d 31%) | C1 (S p 35%, Hg s 29% and As p 13%) | 0.0092, 0.0099, 0.0777 | 0.0046 | 0.0050 | 0.0391 | weak |
| 1.951 | V4 (S p 59%, Ag d 20% and As p 12%) | C1 (S p 35%, Hg s 29% and As p 13%) | 0.0160, 0.0134, 0.0013 | 0.0082 | 0.0069 | 0.0006 | weak |
| 1.975 | V1 (S p 55%, Ag d 15% and As p 14%) | C2 (As p 55% and S p 21%) | 0.0021, 0.0170, 0.0151 | 0.0011 | 0.0088 | 0.0078 | weak |
| 2.032 | V2 (S p 53%, Ag d 19% and As p 16%) | C2 (As p 55% and S p 21%) | 0.0194, 0.0429, 0.0025 | 0.0104 | 0.0229 | 0.0013 | weak |
| 2.091 | V5 (S p 57%, Ag d 18% and As p 12%) | C1 (S p 35%, Hg s 29% and As p 13%) | 0.0547, 0.0003, 0.0008 | 0.0300 | 0.0001 | 0.0004 | weak |
| 2.122 | V6 (S p 72% and As p 13%) | C1 (S p 35%, Hg s 29% and As p 13%) | 0.0848, 0.1333, 0.0170 | 0.0473 | 0.0742 | 0.0095 | allowed |
| 2.140 | V7 (S p 66% and As p 14%) | C1 (S p 35%, Hg s 29% and As p 13%) | 0.0989, 0.0660, 0.0018 | 0.0556 | 0.0371 | 0.0010 | allowed |
| 2.166 | V3 (S p 50% and Ag d 31%) | C2 (As p 55% and S p 21%) | 0.0079, 0.0076, 0.0002 | 0.0045 | 0.0043 | 0.0001 | weak |
| 2.198 | V1 (S p 55%, Ag d 15% and As p 14%) | C3 (As p 52% and S p 24%) | 0.0164, 0.1330, 0.0008 | 0.0094 | 0.0767 | 0.0005 | allowed |
| 2.201 | V4 (S p 59%, Ag d 20% and As p 12%) | C2 (As p 55% and S p 21%) | 0.0065, 0.0000, 0.0061 | 0.0037 | 0.0000 | 0.0035 | weak |

At (0, 0.5, 0.5):

| ΔE (eV) | From | To | r² along x, y, z (Å²) | f along x | f along y | f along z | Kind |
| --- | --- | --- | --- | --- | --- | --- | --- |
| 1.740 | V1 (S p 54%, Ag d 16% and As p 13%) | C1 (S p 34%, Hg s 29% and As p 16%) | 0.0000, 0.0000, 0.4380 | 0.0000 | 0.0000 | 0.1999 | allowed |
| 1.813 | V2 (S p 52%, Ag d 20% and As p 17%) | C1 (S p 34%, Hg s 29% and As p 16%) | 0.0015, 0.0682, 0.0230 | 0.0007 | 0.0324 | 0.0109 | weak |
| 1.936 | V3 (S p 53% and Ag d 29%) | C1 (S p 34%, Hg s 29% and As p 16%) | 0.0102, 0.0443, 0.0201 | 0.0052 | 0.0225 | 0.0102 | weak |
| 1.957 | V4 (S p 60%, Ag d 18% and As p 12%) | C1 (S p 34%, Hg s 29% and As p 16%) | 0.0011, 0.0029, 0.0311 | 0.0006 | 0.0015 | 0.0159 | weak |
| 1.994 | V1 (S p 54%, Ag d 16% and As p 13%) | C2 (As p 54% and S p 22%) | 0.0052, 0.0184, 0.0017 | 0.0027 | 0.0096 | 0.0009 | weak |
| 2.068 | V2 (S p 52%, Ag d 20% and As p 17%) | C2 (As p 54% and S p 22%) | 0.0050, 0.0214, 0.0005 | 0.0027 | 0.0116 | 0.0002 | weak |
| 2.091 | V5 (S p 59%, Ag d 17% and As p 12%) | C1 (S p 34%, Hg s 29% and As p 16%) | 0.0624, 0.0004, 0.0306 | 0.0343 | 0.0002 | 0.0168 | weak |
| 2.153 | V6 (S p 71% and As p 15%) | C1 (S p 34%, Hg s 29% and As p 16%) | 0.0195, 0.0034, 0.0114 | 0.0110 | 0.0019 | 0.0064 | weak |
| 2.191 | V3 (S p 53% and Ag d 29%) | C2 (As p 54% and S p 22%) | 0.0251, 0.0185, 0.0070 | 0.0144 | 0.0106 | 0.0040 | weak |
| 2.191 | V7 (S p 71% and As p 12%) | C1 (S p 34%, Hg s 29% and As p 16%) | 0.1274, 0.0159, 0.0210 | 0.0732 | 0.0091 | 0.0121 | allowed |
| 2.212 | V4 (S p 60%, Ag d 18% and As p 12%) | C2 (As p 54% and S p 22%) | 0.0010, 0.0094, 0.0047 | 0.0006 | 0.0055 | 0.0027 | weak |
| 2.242 | V1 (S p 54%, Ag d 16% and As p 13%) | C3 (As p 53% and S p 25%) | 0.0000, 0.0035, 0.0092 | 0.0000 | 0.0021 | 0.0054 | weak |

At Γ:

| ΔE (eV) | From | To | r² along x, y, z (Å²) | f along x | f along y | f along z | Kind |
| --- | --- | --- | --- | --- | --- | --- | --- |
| 1.751 | V1 (S p 48%, Ag d 27% and As p 12%) | C1 (S p 33%, Hg s 29%, As p 13% and S s 10%) | 0.0309, 0.1420, 0.0001 | 0.0142 | 0.0652 | 0.0000 | allowed |
| 1.797 | V2 (S p 54%, Ag d 23% and As p 11%) | C1 (S p 33%, Hg s 29%, As p 13% and S s 10%) | 0.0080, 0.0370, 0.2210 | 0.0038 | 0.0174 | 0.1042 | allowed |
| 1.863 | V3 (S p 56%, As p 18% and Ag d 12%) | C1 (S p 33%, Hg s 29%, As p 13% and S s 10%) | 0.0011, 0.0079, 0.0152 | 0.0006 | 0.0039 | 0.0074 | weak |
| 1.927 | V4 (S p 64%, Ag d 16% and As p 10%) | C1 (S p 33%, Hg s 29%, As p 13% and S s 10%) | 0.0097, 0.0016, 0.0185 | 0.0049 | 0.0008 | 0.0094 | weak |
| 1.980 | V1 (S p 48%, Ag d 27% and As p 12%) | C2 (As p 55% and S p 21%) | 0.0147, 0.0460, 0.0056 | 0.0076 | 0.0239 | 0.0029 | weak |
| 2.026 | V2 (S p 54%, Ag d 23% and As p 11%) | C2 (As p 55% and S p 21%) | 0.0002, 0.0134, 0.0062 | 0.0001 | 0.0071 | 0.0033 | weak |
| 2.033 | V5 (S p 58%, Ag d 16% and As p 14%) | C1 (S p 33%, Hg s 29%, As p 13% and S s 10%) | 0.0065, 0.0661, 0.0112 | 0.0035 | 0.0353 | 0.0060 | weak |
| 2.080 | V6 (S p 65% and As p 17%) | C1 (S p 33%, Hg s 29%, As p 13% and S s 10%) | 0.0534, 0.1817, 0.0717 | 0.0291 | 0.0992 | 0.0391 | allowed |
| 2.092 | V3 (S p 56%, As p 18% and Ag d 12%) | C2 (As p 55% and S p 21%) | 0.0008, 0.0057, 0.0081 | 0.0004 | 0.0032 | 0.0044 | weak |
| 2.118 | V7 (S p 60%, Ag d 15% and As p 13%) | C1 (S p 33%, Hg s 29%, As p 13% and S s 10%) | 0.0265, 0.0994, 0.0103 | 0.0147 | 0.0553 | 0.0057 | allowed |
| 2.156 | V4 (S p 64%, Ag d 16% and As p 10%) | C2 (As p 55% and S p 21%) | 0.0168, 0.0004, 0.0005 | 0.0095 | 0.0002 | 0.0003 | weak |
| 2.171 | V8 (S p 70% and As p 13%) | C1 (S p 33%, Hg s 29%, As p 13% and S s 10%) | 0.2345, 0.0250, 0.0148 | 0.1336 | 0.0143 | 0.0084 | allowed |

The lowest transition, at (0, 0, 0.5), goes from S p 55%, Ag d 15% and As p 14% to S p 35%, Hg s 29% and As p 13%. It is allowed, with f = 0.227 along z.

#### The spectrum

These are rows of VASP's imaginary part, every 0.1 eV and then every 0.5, on the 3×2×2 mesh, from just under the gap, before any shift.

```
  frequency dependent IMAGINARY DIELECTRIC FUNCTION (independent particle, no local field effects) density-density
     E(ev)      X         Y         Z
    1.500000    0.000021    0.000165    0.001543
    1.600000    0.001264    0.008998    0.057936
    1.700000    0.014006    0.080887    0.327947
    1.800000    0.061956    0.144466    0.393953
    1.900000    0.207908    0.177824    0.324578
    2.000000    0.403272    0.334272    0.374642
    2.100000    0.418419    0.428732    0.346257
    2.200000    0.528067    0.682514    0.479618
    2.300000    0.635613    1.026169    0.783533
    2.400000    1.015389    1.073740    1.146593
    2.500000    1.441750    1.147656    1.710906
    2.600000    1.627739    1.214982    2.182042
    2.700000    2.291540    1.367988    2.736530
    2.800000    3.137299    1.721960    3.789180
    2.900000    4.110051    2.035257    5.032036
    3.000000    5.018150    2.518257    5.352864
    3.100000    5.685926    2.813412    5.674105
    3.200000    6.235063    2.998254    6.272678
    3.300000    6.356367    3.407898    6.758274
    3.400000    6.511557    3.786560    7.006400
    3.500000    6.647148    4.121492    7.131729
    3.600000    6.454535    4.457990    7.403104
    3.700000    6.366008    4.508211    7.399867
    3.800000    6.767672    4.621074    7.414014
    3.900000    6.835547    5.045891    7.514242
    4.000000    6.617358    5.355385    7.505255
    4.100000    6.017817    5.249753    6.985323
    4.200000    5.808752    5.278433    6.617430
    4.300000    5.905742    5.439767    6.258406
    4.400000    5.479199    5.378785    5.871059
    4.500000    5.174868    5.458335    5.806762
    4.600000    4.978986    5.792589    6.063812
    4.700000    4.927478    5.829724    6.262750
    4.800000    5.046825    5.658238    6.308052
    4.900000    4.873401    5.724808    6.359216
    5.000000    4.745732    5.882935    6.482827
    5.100000    4.441505    5.768271    6.833944
    5.200000    3.999177    5.769736    6.607073
    5.300000    3.888580    5.392220    5.777625
    5.400000    4.116643    5.320807    5.400235
    5.500000    4.054973    5.581205    5.072535
    5.600000    4.057760    5.799471    4.863503
    5.700000    4.003285    6.034996    4.599663
    5.800000    3.933373    6.077065    4.228041
    5.900000    4.001250    6.279444    4.145303
    6.000000    4.120901    6.486988    4.068200
    6.100000    4.154032    6.437741    4.126890
    6.200000    4.131968    6.289816    4.061448
    6.300000    3.970343    6.211327    3.889063
    6.400000    3.954931    6.476827    3.936600
    6.500000    4.069682    6.597120    4.090827
    6.600000    4.281237    6.661800    4.273088
    6.700000    4.590504    6.801601    4.332813
    6.800000    4.777823    6.530029    4.315613
    6.900000    4.862339    6.570092    4.334690
    7.000000    4.814984    6.811636    4.541807
    7.100000    4.640204    7.065216    4.389072
    7.200000    4.644682    7.000247    4.315567
    7.300000    4.728295    6.472739    4.436402
    7.400000    4.720066    6.115724    4.510537
    7.500000    4.672216    5.951455    4.401967
    7.600000    4.654063    5.697853    4.218406
    7.700000    4.892764    5.648343    4.229308
    7.800000    5.176814    5.627608    4.338584
    7.900000    5.265690    5.649116    4.339551
    8.000000    5.374001    5.753882    4.406527
    8.100000    5.302708    5.761307    4.497236
    8.200000    5.259392    5.936515    4.793958
    8.300000    5.336004    6.324890    5.036720
    8.400000    5.363000    6.692072    5.116838
    8.500000    5.356942    6.584681    5.034274
    8.600000    5.165415    6.098538    4.886484
    8.700000    4.828114    5.978199    4.684579
    8.800000    4.552666    6.244866    4.310331
    8.900000    4.391180    6.177004    4.011731
    9.000000    4.227625    5.694689    4.019345
    9.100000    3.926816    5.248635    3.816554
    9.200000    3.743468    4.748814    3.597011
    9.300000    3.607684    4.388237    3.564531
    9.400000    3.484396    4.147891    3.559178
    9.500000    3.390912    3.841825    3.555130
    9.600000    3.410023    3.635362    3.553448
    9.700000    3.480473    3.528038    3.470655
    9.800000    3.329342    3.327933    3.245905
    9.900000    3.144515    3.066479    3.118360
   10.000000    3.081492    2.892344    3.062026
   10.100000    3.092255    2.770958    2.936928
   10.200000    2.947444    2.603073    2.842172
   10.300000    2.775858    2.440458    2.764944
   10.400000    2.652140    2.315016    2.654915
   10.500000    2.562153    2.247538    2.624168
   10.600000    2.544541    2.233340    2.569174
   10.700000    2.488259    2.224348    2.424406
   10.800000    2.436193    2.210932    2.344948
   10.900000    2.375482    2.121874    2.340034
   11.000000    2.340109    2.079161    2.333650
   11.100000    2.307301    2.036576    2.255704
   11.200000    2.218046    1.988397    2.252855
   11.300000    2.156022    1.941225    2.226072
   11.400000    2.096249    1.831176    2.178731
   11.500000    2.085165    1.758960    2.135494
   11.600000    2.058450    1.719641    2.084057
   11.700000    1.993783    1.641776    2.028451
   12.000000    1.939456    1.549733    1.830551
   12.500000    1.708489    1.411362    1.667652
   13.000000    1.476093    1.170507    1.443899
   13.500000    1.252964    1.064578    1.276082
   14.000000    1.111902    0.891201    1.116044
   14.500000    0.953114    0.718382    0.978348
   15.000000    0.803363    0.579668    0.824815
   15.500000    0.756808    0.470290    0.707154
   16.000000    0.711707    0.433527    0.638608
   16.500000    0.914194    0.514303    0.745528
   17.000000    0.831320    0.554242    0.756891
   17.500000    0.763574    0.542088    0.698753
   18.000000    0.803209    0.632397    0.697902
   18.500000    0.698577    0.579611    0.644837
   19.000000    0.626336    0.569007    0.692506
   19.500000    0.644999    0.546257    0.662530
   20.000000    0.606027    0.543582    0.581531
   20.500000    0.558671    0.573986    0.565644
   21.000000    0.507509    0.525117    0.527129
   21.500000    0.535895    0.531745    0.514559
```

Every transition under 30 eV was moved up by the 0.635 eV that brings the gap to HSE06's, with its dipole kept, and ε₁ was found again. That takes the mean static permittivity from 6.10 to 5.54, with principal values from 5.37 to 5.75.

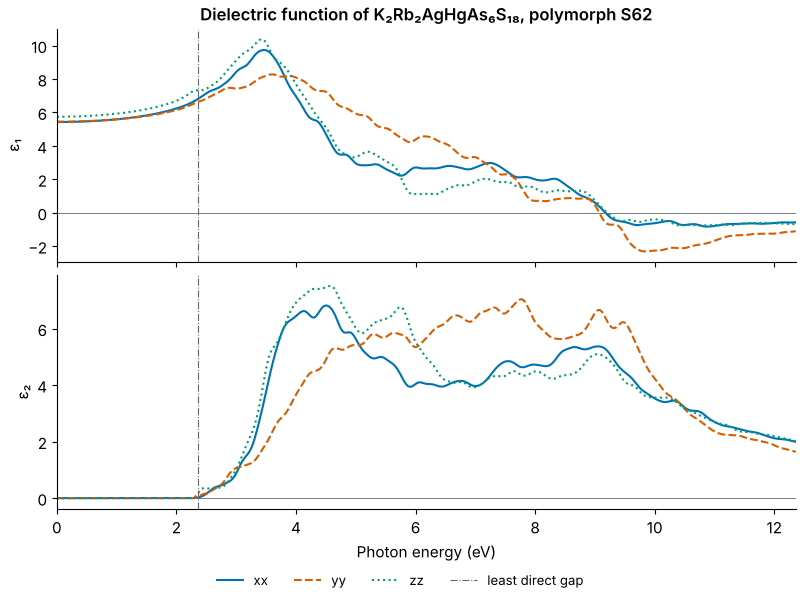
The real (top) and imaginary (bottom) diagonal parts of the dielectric tensor from independent transitions in r²SCAN+rVV10, moved up by 0.64 eV to HSE06's gap, smoothed by 0.05 eV.

The table gives the tensor that results, in the axes above, each value as a mean over 0.02 eV. The complex index is n + ik = √ε, the absorption coefficient is α = 4πk/λ, and the reflectance face on is |(√ε − 1)/(√ε + 1)|². In the table n, k and α are those of the mean of the tensor's diagonal, and R is the mean over its three principal polarisations.

| Energy (eV) | ε₁ xx | ε₁ yy | ε₁ zz | ε₁ xy | ε₁ xz | ε₁ yz | ε₂ xx | ε₂ yy | ε₂ zz | ε₂ xy | ε₂ xz | ε₂ yz | n | k | α (1/µm) | R (%) |
| --- | --- | --- | --- | --- | --- | --- | --- | --- | --- | --- | --- | --- | --- | --- | --- | --- |
| 0.0 | 5.42 | 5.45 | 5.74 | -0.07 | -0.05 | 0.03 | 0.00 | 0.00 | 0.00 | 0.00 | 0.00 | 0.00 | 2.353 | 0.000 | 0.00 | 16.3 |
| 0.5 | 5.46 | 5.48 | 5.78 | -0.07 | -0.06 | 0.03 | 0.00 | 0.00 | 0.00 | 0.00 | 0.00 | 0.00 | 2.361 | 0.000 | 0.00 | 16.4 |
| 1.0 | 5.59 | 5.59 | 5.92 | -0.07 | -0.06 | 0.03 | 0.00 | 0.00 | 0.00 | 0.00 | 0.00 | 0.00 | 2.387 | 0.000 | 0.00 | 16.8 |
| 1.4 | 5.76 | 5.74 | 6.13 | -0.08 | -0.06 | 0.03 | 0.00 | 0.00 | 0.00 | 0.00 | 0.00 | 0.00 | 2.424 | 0.000 | 0.00 | 17.3 |
| 1.5 | 5.82 | 5.79 | 6.19 | -0.08 | -0.07 | 0.03 | 0.00 | 0.00 | 0.00 | 0.00 | 0.00 | 0.00 | 2.436 | 0.000 | 0.00 | 17.5 |
| 1.6 | 5.88 | 5.84 | 6.27 | -0.09 | -0.07 | 0.03 | 0.00 | 0.00 | 0.00 | 0.00 | 0.00 | 0.00 | 2.449 | 0.000 | 0.00 | 17.6 |
| 1.7 | 5.96 | 5.90 | 6.35 | -0.09 | -0.07 | 0.04 | 0.00 | 0.00 | 0.00 | 0.00 | 0.00 | 0.00 | 2.464 | 0.000 | 0.00 | 17.8 |
| 1.8 | 6.04 | 5.97 | 6.45 | -0.09 | -0.07 | 0.04 | 0.00 | 0.00 | 0.00 | 0.00 | 0.00 | 0.00 | 2.480 | 0.000 | 0.00 | 18.1 |
| 1.9 | 6.13 | 6.05 | 6.56 | -0.10 | -0.07 | 0.04 | 0.00 | 0.00 | 0.00 | 0.00 | 0.00 | 0.00 | 2.499 | 0.000 | 0.00 | 18.3 |
| 2.0 | 6.23 | 6.14 | 6.69 | -0.10 | -0.07 | 0.04 | 0.00 | 0.00 | 0.00 | 0.00 | 0.00 | 0.00 | 2.521 | 0.000 | 0.00 | 18.6 |
| 2.1 | 6.35 | 6.24 | 6.85 | -0.11 | -0.08 | 0.04 | 0.00 | 0.00 | 0.00 | 0.00 | 0.00 | 0.00 | 2.546 | 0.000 | 0.00 | 19.0 |
| 2.2 | 6.50 | 6.38 | 7.08 | -0.11 | -0.08 | 0.05 | 0.00 | 0.00 | 0.00 | 0.00 | 0.00 | 0.00 | 2.579 | 0.000 | 0.00 | 19.4 |
| 2.3 | 6.67 | 6.55 | 7.34 | -0.12 | -0.07 | 0.05 | 0.00 | 0.00 | 0.00 | 0.00 | 0.00 | 0.00 | 2.617 | 0.000 | 0.00 | 20.0 |
| 2.4 | 6.89 | 6.67 | 7.30 | -0.15 | -0.07 | 0.01 | 0.04 | 0.14 | 0.41 | 0.04 | 0.01 | 0.04 | 2.637 | 0.037 | 0.90 | 20.3 |
| 2.5 | 7.15 | 6.82 | 7.40 | -0.23 | -0.05 | -0.02 | 0.13 | 0.15 | 0.33 | 0.02 | 0.02 | 0.03 | 2.669 | 0.038 | 0.97 | 20.7 |
| 2.6 | 7.34 | 7.03 | 7.64 | -0.28 | -0.04 | -0.05 | 0.34 | 0.28 | 0.36 | -0.07 | 0.10 | 0.01 | 2.709 | 0.060 | 1.59 | 21.2 |
| 2.7 | 7.44 | 7.17 | 7.86 | -0.24 | -0.13 | -0.08 | 0.42 | 0.40 | 0.36 | -0.15 | 0.16 | -0.05 | 2.738 | 0.072 | 1.96 | 21.6 |
| 2.8 | 7.71 | 7.41 | 8.30 | -0.23 | -0.22 | -0.07 | 0.50 | 0.57 | 0.41 | -0.19 | 0.14 | -0.13 | 2.795 | 0.088 | 2.49 | 22.4 |
| 2.9 | 7.98 | 7.50 | 8.71 | -0.15 | -0.28 | 0.03 | 0.59 | 0.93 | 0.70 | -0.27 | 0.08 | -0.22 | 2.843 | 0.130 | 3.83 | 23.1 |
| 3.0 | 8.45 | 7.40 | 9.11 | -0.07 | -0.21 | 0.16 | 0.84 | 1.07 | 0.99 | -0.21 | 0.03 | -0.15 | 2.890 | 0.167 | 5.09 | 23.7 |
| 3.1 | 8.68 | 7.48 | 9.50 | -0.12 | -0.22 | 0.10 | 1.34 | 1.12 | 1.51 | -0.22 | 0.28 | -0.08 | 2.933 | 0.226 | 7.10 | 24.3 |
| 3.2 | 8.87 | 7.58 | 9.68 | -0.05 | -0.68 | 0.16 | 1.54 | 1.19 | 2.02 | -0.30 | 0.32 | -0.17 | 2.963 | 0.268 | 8.68 | 24.8 |
| 3.3 | 9.41 | 7.82 | 10.01 | 0.08 | -0.89 | 0.25 | 2.00 | 1.29 | 2.48 | -0.28 | -0.02 | -0.04 | 3.030 | 0.318 | 10.62 | 25.7 |
| 3.4 | 9.71 | 8.08 | 10.43 | 0.13 | -1.06 | 0.11 | 2.84 | 1.59 | 3.35 | -0.14 | -0.28 | 0.00 | 3.095 | 0.419 | 14.44 | 26.8 |
| 3.5 | 9.76 | 8.18 | 10.26 | 0.07 | -1.14 | 0.16 | 3.75 | 1.93 | 4.65 | -0.07 | -0.92 | -0.13 | 3.116 | 0.552 | 19.59 | 27.5 |
| 3.6 | 9.47 | 8.32 | 9.38 | 0.01 | -0.49 | 0.21 | 4.73 | 2.32 | 5.33 | -0.05 | -1.49 | -0.06 | 3.083 | 0.670 | 24.43 | 28.0 |
| 3.7 | 8.95 | 8.18 | 9.06 | -0.06 | 0.09 | 0.21 | 5.47 | 2.75 | 5.51 | -0.10 | -1.22 | -0.13 | 3.048 | 0.751 | 28.16 | 28.2 |
| 3.8 | 8.22 | 8.11 | 8.81 | -0.01 | 0.13 | 0.35 | 6.10 | 2.91 | 6.05 | -0.16 | -1.20 | -0.19 | 3.012 | 0.834 | 32.10 | 28.4 |
| 3.9 | 7.47 | 8.21 | 8.29 | -0.01 | 0.64 | 0.56 | 6.29 | 3.24 | 6.61 | -0.15 | -1.27 | -0.09 | 2.968 | 0.907 | 35.84 | 28.7 |
| 4.0 | 6.98 | 8.09 | 7.69 | 0.06 | 1.04 | 0.66 | 6.43 | 3.68 | 6.94 | -0.19 | -0.77 | 0.07 | 2.920 | 0.973 | 39.44 | 28.8 |
| 4.1 | 6.41 | 7.94 | 7.10 | 0.09 | 0.91 | 0.81 | 6.64 | 3.98 | 7.12 | -0.13 | -0.35 | 0.36 | 2.866 | 1.032 | 42.87 | 28.7 |
| 4.2 | 5.74 | 7.69 | 6.65 | 0.09 | 0.87 | 0.60 | 6.57 | 4.39 | 7.31 | -0.14 | -0.24 | 0.78 | 2.806 | 1.085 | 46.20 | 28.6 |
| 4.3 | 5.55 | 7.35 | 6.01 | 0.17 | 0.80 | 0.32 | 6.30 | 4.48 | 7.42 | -0.09 | 0.02 | 0.88 | 2.743 | 1.106 | 48.19 | 28.2 |
| 4.4 | 5.39 | 7.27 | 5.57 | 0.15 | 0.67 | 0.02 | 6.67 | 4.55 | 7.40 | 0.02 | 0.07 | 1.04 | 2.717 | 1.142 | 50.93 | 28.5 |
| 4.5 | 4.70 | 7.29 | 5.13 | 0.02 | 0.63 | -0.45 | 6.86 | 4.87 | 7.45 | 0.09 | 0.23 | 0.92 | 2.671 | 1.196 | 54.56 | 28.9 |
| 4.6 | 4.02 | 6.89 | 4.51 | -0.09 | 0.39 | -0.66 | 6.72 | 5.32 | 7.57 | -0.02 | 0.33 | 0.53 | 2.594 | 1.260 | 58.75 | 29.1 |
| 4.7 | 3.45 | 6.41 | 3.77 | -0.05 | 0.17 | -0.54 | 6.24 | 5.30 | 7.17 | -0.11 | 0.22 | 0.24 | 2.476 | 1.260 | 60.01 | 28.2 |
| 4.8 | 3.51 | 6.31 | 3.55 | 0.02 | 0.18 | -0.45 | 5.79 | 5.22 | 6.73 | -0.17 | -0.09 | 0.21 | 2.435 | 1.214 | 59.05 | 27.2 |
| 4.9 | 3.36 | 6.15 | 3.33 | 0.12 | 0.51 | -0.52 | 5.93 | 5.40 | 6.40 | -0.12 | -0.15 | 0.18 | 2.406 | 1.228 | 61.00 | 27.3 |
| 5.0 | 2.90 | 5.90 | 3.30 | 0.08 | 0.72 | -0.53 | 5.65 | 5.42 | 5.99 | -0.06 | 0.18 | -0.03 | 2.345 | 1.212 | 61.43 | 26.6 |
| 5.1 | 2.83 | 5.83 | 3.51 | 0.16 | 0.53 | -0.38 | 5.26 | 5.41 | 5.79 | -0.10 | 0.50 | -0.11 | 2.333 | 1.176 | 60.78 | 25.8 |
| 5.2 | 2.83 | 5.79 | 3.69 | 0.17 | 0.28 | -0.39 | 5.06 | 5.65 | 5.96 | 0.11 | 0.53 | -0.10 | 2.346 | 1.184 | 62.41 | 25.8 |
| 5.3 | 2.90 | 5.36 | 3.54 | -0.02 | 0.22 | -0.35 | 4.90 | 5.86 | 6.21 | 0.08 | 0.48 | -0.28 | 2.327 | 1.216 | 65.30 | 25.9 |
| 5.4 | 2.86 | 5.10 | 3.30 | 0.02 | 0.08 | -0.19 | 5.03 | 5.69 | 6.27 | -0.01 | 0.60 | -0.29 | 2.296 | 1.233 | 67.50 | 26.0 |
| 5.5 | 2.59 | 5.08 | 3.10 | 0.05 | -0.18 | -0.17 | 4.93 | 5.67 | 6.35 | 0.04 | 0.50 | -0.30 | 2.267 | 1.246 | 69.44 | 26.1 |
| 5.6 | 2.46 | 4.91 | 2.92 | 0.00 | -0.25 | -0.05 | 4.79 | 5.87 | 6.42 | 0.12 | 0.25 | -0.38 | 2.245 | 1.269 | 72.02 | 26.2 |
| 5.7 | 2.24 | 4.58 | 2.58 | -0.18 | -0.07 | 0.14 | 4.58 | 5.82 | 6.75 | 0.06 | 0.10 | -0.39 | 2.197 | 1.301 | 75.18 | 26.4 |
| 5.8 | 2.20 | 4.42 | 1.71 | -0.12 | -0.01 | 0.35 | 4.15 | 5.79 | 6.76 | -0.12 | 0.24 | -0.23 | 2.121 | 1.312 | 77.13 | 26.2 |
| 5.9 | 2.53 | 4.15 | 1.09 | -0.05 | -0.12 | 0.36 | 3.88 | 5.54 | 6.06 | -0.08 | 0.22 | 0.05 | 2.045 | 1.262 | 75.45 | 25.2 |
| 6.0 | 2.76 | 4.39 | 1.15 | -0.03 | -0.09 | 0.15 | 4.06 | 5.28 | 5.50 | -0.15 | 0.16 | 0.18 | 2.053 | 1.204 | 73.23 | 24.5 |
| 6.1 | 2.62 | 4.58 | 1.09 | 0.04 | -0.11 | 0.10 | 4.10 | 5.50 | 5.21 | -0.09 | 0.18 | 0.08 | 2.052 | 1.203 | 74.38 | 24.6 |
| 6.2 | 2.67 | 4.56 | 1.15 | -0.03 | -0.11 | 0.15 | 4.02 | 5.70 | 4.90 | -0.11 | 0.13 | 0.21 | 2.051 | 1.188 | 74.64 | 24.2 |
| 6.3 | 2.64 | 4.47 | 1.10 | 0.08 | -0.06 | -0.06 | 4.04 | 5.97 | 4.72 | -0.17 | 0.15 | 0.30 | 2.044 | 1.201 | 76.69 | 24.2 |
| 6.4 | 2.67 | 4.23 | 1.13 | 0.15 | -0.10 | -0.22 | 3.94 | 6.09 | 4.33 | -0.03 | 0.25 | 0.16 | 2.020 | 1.185 | 76.84 | 23.7 |
| 6.5 | 2.79 | 4.15 | 1.39 | 0.06 | -0.21 | -0.20 | 3.96 | 6.18 | 4.16 | 0.02 | 0.21 | -0.02 | 2.036 | 1.171 | 77.12 | 23.3 |
| 6.6 | 2.80 | 3.93 | 1.50 | 0.03 | -0.24 | -0.06 | 4.09 | 6.43 | 4.10 | 0.00 | 0.23 | -0.05 | 2.042 | 1.193 | 79.78 | 23.5 |
| 6.7 | 2.73 | 3.57 | 1.68 | 0.01 | -0.45 | -0.12 | 4.14 | 6.49 | 4.08 | 0.03 | 0.20 | 0.00 | 2.029 | 1.207 | 82.00 | 23.6 |
| 6.8 | 2.63 | 3.29 | 1.61 | -0.07 | -0.54 | -0.09 | 4.16 | 6.36 | 4.14 | 0.00 | -0.06 | -0.14 | 2.001 | 1.221 | 84.16 | 23.8 |
| 6.9 | 2.57 | 3.27 | 1.67 | -0.05 | -0.47 | 0.03 | 4.03 | 6.20 | 3.93 | -0.11 | -0.28 | -0.14 | 1.981 | 1.191 | 83.32 | 23.0 |
| 7.0 | 2.70 | 3.37 | 1.88 | 0.03 | -0.29 | 0.15 | 3.95 | 6.35 | 3.91 | -0.12 | -0.45 | -0.07 | 2.010 | 1.179 | 83.63 | 22.7 |
| 7.1 | 2.86 | 3.10 | 2.02 | 0.10 | -0.06 | 0.14 | 4.02 | 6.61 | 4.03 | -0.12 | -0.49 | 0.09 | 2.028 | 1.205 | 86.68 | 23.2 |
| 7.2 | 2.98 | 2.91 | 2.04 | 0.14 | 0.14 | 0.01 | 4.20 | 6.62 | 4.21 | -0.01 | -0.40 | 0.13 | 2.038 | 1.229 | 89.67 | 23.8 |
| 7.3 | 2.97 | 2.64 | 1.91 | 0.06 | 0.22 | -0.07 | 4.49 | 6.79 | 4.33 | 0.06 | -0.20 | 0.10 | 2.035 | 1.278 | 94.58 | 24.8 |
| 7.4 | 2.79 | 2.25 | 1.83 | 0.01 | 0.10 | -0.10 | 4.72 | 6.63 | 4.32 | 0.04 | -0.12 | -0.04 | 1.998 | 1.307 | 98.00 | 25.1 |
| 7.5 | 2.54 | 2.33 | 1.84 | -0.01 | 0.12 | 0.03 | 4.85 | 6.49 | 4.30 | 0.03 | -0.23 | -0.03 | 1.988 | 1.311 | 99.64 | 25.1 |
| 7.6 | 2.27 | 2.24 | 1.81 | -0.02 | 0.27 | 0.00 | 4.85 | 6.75 | 4.50 | 0.03 | -0.19 | -0.04 | 1.983 | 1.352 | 104.17 | 25.8 |
| 7.7 | 2.09 | 1.94 | 1.52 | -0.08 | 0.33 | 0.10 | 4.70 | 6.97 | 4.47 | 0.05 | -0.07 | -0.07 | 1.941 | 1.385 | 108.09 | 26.3 |
| 7.8 | 2.14 | 1.33 | 1.54 | -0.21 | 0.35 | 0.18 | 4.61 | 7.08 | 4.31 | -0.04 | 0.12 | 0.04 | 1.905 | 1.400 | 110.64 | 26.4 |
| 7.9 | 2.12 | 0.78 | 1.60 | -0.14 | 0.17 | 0.15 | 4.70 | 6.67 | 4.38 | -0.24 | 0.27 | 0.18 | 1.866 | 1.408 | 112.72 | 26.6 |
| 8.0 | 1.98 | 0.70 | 1.46 | 0.02 | 0.00 | 0.01 | 4.74 | 6.20 | 4.51 | -0.30 | 0.20 | 0.24 | 1.832 | 1.406 | 113.99 | 26.6 |
| 8.1 | 1.92 | 0.71 | 1.26 | 0.20 | -0.01 | -0.08 | 4.68 | 6.01 | 4.44 | -0.22 | 0.10 | 0.14 | 1.803 | 1.399 | 114.82 | 26.4 |
| 8.2 | 1.94 | 0.68 | 1.20 | 0.22 | 0.02 | -0.05 | 4.66 | 5.79 | 4.28 | -0.04 | 0.08 | 0.13 | 1.781 | 1.378 | 114.55 | 26.1 |
| 8.3 | 2.05 | 0.78 | 1.29 | 0.12 | 0.01 | -0.10 | 4.77 | 5.65 | 4.20 | 0.03 | 0.11 | 0.09 | 1.795 | 1.358 | 114.27 | 25.7 |
| 8.4 | 1.98 | 0.83 | 1.36 | 0.05 | -0.08 | -0.02 | 5.09 | 5.63 | 4.30 | -0.02 | 0.09 | 0.02 | 1.815 | 1.380 | 117.46 | 26.2 |
| 8.5 | 1.68 | 0.86 | 1.27 | 0.11 | -0.06 | 0.05 | 5.26 | 5.63 | 4.35 | -0.04 | -0.03 | 0.15 | 1.804 | 1.408 | 121.34 | 26.7 |
| 8.6 | 1.46 | 0.88 | 1.29 | 0.07 | 0.02 | -0.06 | 5.33 | 5.70 | 4.37 | 0.05 | -0.05 | 0.21 | 1.801 | 1.426 | 124.26 | 27.0 |
| 8.7 | 1.15 | 0.82 | 1.31 | 0.03 | 0.12 | -0.15 | 5.35 | 5.77 | 4.45 | -0.03 | -0.02 | 0.21 | 1.789 | 1.451 | 127.93 | 27.5 |
| 8.8 | 0.97 | 0.86 | 1.32 | 0.10 | 0.13 | -0.23 | 5.26 | 5.85 | 4.68 | -0.01 | 0.11 | 0.16 | 1.791 | 1.469 | 131.06 | 27.9 |
| 8.9 | 0.86 | 0.84 | 1.10 | 0.08 | 0.03 | -0.30 | 5.28 | 6.17 | 4.96 | 0.04 | 0.15 | 0.05 | 1.800 | 1.520 | 137.07 | 29.0 |
| 9.0 | 0.60 | 0.51 | 0.74 | 0.04 | 0.00 | -0.20 | 5.37 | 6.58 | 5.10 | 0.08 | 0.13 | -0.16 | 1.780 | 1.597 | 145.65 | 30.6 |
| 9.1 | 0.29 | -0.22 | 0.36 | -0.07 | -0.03 | 0.03 | 5.37 | 6.71 | 5.09 | 0.11 | 0.13 | -0.08 | 1.713 | 1.671 | 154.09 | 32.3 |
| 9.2 | -0.11 | -0.72 | 0.02 | -0.20 | -0.06 | -0.01 | 5.26 | 6.26 | 4.95 | -0.05 | 0.12 | 0.11 | 1.617 | 1.698 | 158.33 | 33.4 |
| 9.3 | -0.41 | -0.71 | -0.27 | -0.05 | -0.07 | -0.14 | 4.95 | 5.97 | 4.76 | -0.23 | 0.08 | 0.11 | 1.547 | 1.689 | 159.22 | 33.6 |
| 9.4 | -0.50 | -0.73 | -0.51 | 0.10 | -0.02 | -0.19 | 4.64 | 6.12 | 4.46 | -0.21 | 0.12 | 0.06 | 1.504 | 1.687 | 160.68 | 33.8 |
| 9.5 | -0.55 | -1.33 | -0.50 | 0.18 | -0.14 | -0.21 | 4.45 | 6.29 | 4.08 | -0.08 | 0.19 | 0.00 | 1.450 | 1.702 | 163.88 | 34.4 |
| 9.6 | -0.66 | -1.91 | -0.40 | 0.11 | -0.23 | -0.18 | 4.29 | 5.87 | 4.02 | -0.04 | 0.06 | -0.05 | 1.386 | 1.706 | 165.98 | 35.0 |
| 9.7 | -0.77 | -2.18 | -0.56 | 0.12 | -0.18 | -0.16 | 4.03 | 5.41 | 3.91 | -0.06 | -0.03 | -0.07 | 1.310 | 1.699 | 166.99 | 35.7 |
| 9.8 | -0.69 | -2.33 | -0.53 | 0.17 | -0.13 | -0.12 | 3.79 | 4.92 | 3.64 | -0.03 | -0.05 | -0.07 | 1.245 | 1.653 | 164.24 | 35.4 |
| 9.9 | -0.67 | -2.31 | -0.43 | 0.16 | -0.10 | -0.13 | 3.67 | 4.50 | 3.58 | 0.04 | -0.02 | -0.04 | 1.213 | 1.614 | 161.99 | 34.9 |
| 10.0 | -0.63 | -2.26 | -0.40 | 0.12 | -0.16 | -0.16 | 3.52 | 4.23 | 3.55 | 0.08 | -0.01 | -0.07 | 1.189 | 1.584 | 160.55 | 34.6 |
| 10.1 | -0.57 | -2.27 | -0.42 | 0.08 | -0.16 | -0.15 | 3.42 | 3.95 | 3.56 | 0.08 | -0.12 | -0.13 | 1.166 | 1.563 | 160.04 | 34.6 |
| 10.2 | -0.48 | -2.15 | -0.49 | 0.05 | -0.08 | -0.11 | 3.39 | 3.68 | 3.56 | 0.07 | -0.12 | -0.13 | 1.151 | 1.539 | 159.05 | 34.3 |
| 10.3 | -0.51 | -2.08 | -0.65 | 0.06 | -0.09 | -0.10 | 3.47 | 3.58 | 3.51 | 0.07 | -0.12 | -0.17 | 1.140 | 1.543 | 161.08 | 34.7 |
| 10.4 | -0.70 | -2.12 | -0.78 | 0.02 | -0.04 | -0.05 | 3.41 | 3.41 | 3.33 | 0.08 | -0.16 | -0.17 | 1.093 | 1.548 | 163.18 | 35.6 |
| 10.5 | -0.75 | -2.13 | -0.74 | -0.01 | -0.01 | -0.02 | 3.19 | 3.16 | 3.14 | 0.05 | -0.13 | -0.18 | 1.044 | 1.516 | 161.29 | 35.6 |
| 10.6 | -0.68 | -2.01 | -0.73 | 0.00 | 0.01 | 0.04 | 3.09 | 2.93 | 3.09 | 0.03 | -0.15 | -0.15 | 1.026 | 1.481 | 159.11 | 35.1 |
| 10.7 | -0.68 | -1.94 | -0.77 | 0.01 | 0.06 | 0.05 | 3.10 | 2.82 | 2.98 | 0.00 | -0.13 | -0.10 | 1.011 | 1.467 | 159.11 | 35.0 |
| 10.8 | -0.82 | -1.89 | -0.76 | 0.04 | 0.10 | 0.04 | 3.01 | 2.66 | 2.88 | 0.03 | -0.09 | -0.08 | 0.980 | 1.455 | 159.24 | 35.4 |
| 10.9 | -0.84 | -1.81 | -0.76 | 0.01 | 0.08 | 0.04 | 2.82 | 2.49 | 2.79 | 0.04 | -0.02 | -0.08 | 0.947 | 1.425 | 157.45 | 35.3 |
| 11.0 | -0.79 | -1.68 | -0.75 | -0.01 | 0.04 | 0.06 | 2.70 | 2.35 | 2.69 | 0.03 | -0.02 | -0.08 | 0.927 | 1.391 | 155.11 | 34.8 |
| 11.1 | -0.74 | -1.55 | -0.70 | 0.00 | 0.05 | 0.07 | 2.59 | 2.27 | 2.62 | 0.00 | -0.03 | -0.03 | 0.919 | 1.357 | 152.67 | 33.9 |
| 11.2 | -0.68 | -1.43 | -0.73 | 0.01 | 0.04 | 0.02 | 2.54 | 2.24 | 2.60 | 0.01 | -0.01 | -0.02 | 0.920 | 1.338 | 151.91 | 33.2 |
| 11.3 | -0.68 | -1.37 | -0.76 | 0.01 | 0.02 | 0.05 | 2.51 | 2.23 | 2.48 | 0.02 | -0.03 | -0.04 | 0.907 | 1.326 | 151.91 | 33.0 |
| 11.4 | -0.67 | -1.34 | -0.69 | -0.01 | 0.04 | 0.05 | 2.45 | 2.22 | 2.36 | 0.03 | -0.04 | 0.01 | 0.898 | 1.306 | 150.88 | 32.6 |
| 11.5 | -0.66 | -1.35 | -0.62 | -0.03 | 0.06 | 0.00 | 2.40 | 2.15 | 2.34 | -0.02 | -0.03 | 0.02 | 0.889 | 1.292 | 150.58 | 32.4 |
| 11.6 | -0.63 | -1.29 | -0.61 | 0.01 | 0.07 | -0.03 | 2.35 | 2.08 | 2.34 | -0.04 | 0.01 | 0.00 | 0.884 | 1.275 | 149.96 | 32.0 |
| 11.7 | -0.65 | -1.27 | -0.64 | 0.03 | 0.04 | -0.03 | 2.33 | 2.06 | 2.29 | -0.02 | 0.03 | -0.04 | 0.875 | 1.272 | 150.83 | 32.1 |
| 11.8 | -0.67 | -1.25 | -0.59 | 0.03 | 0.03 | 0.01 | 2.24 | 2.00 | 2.25 | 0.00 | 0.03 | -0.05 | 0.861 | 1.256 | 150.23 | 32.0 |
| 11.9 | -0.64 | -1.25 | -0.62 | 0.02 | 0.01 | 0.02 | 2.18 | 1.97 | 2.25 | -0.02 | 0.02 | -0.02 | 0.852 | 1.250 | 150.81 | 32.1 |
| 12.0 | -0.62 | -1.26 | -0.63 | 0.05 | 0.01 | 0.00 | 2.11 | 1.87 | 2.19 | -0.02 | 0.02 | -0.01 | 0.832 | 1.237 | 150.41 | 32.3 |
| 12.1 | -0.58 | -1.20 | -0.65 | 0.04 | 0.00 | -0.01 | 2.09 | 1.78 | 2.15 | 0.01 | 0.02 | -0.03 | 0.823 | 1.219 | 149.54 | 32.1 |
| 12.2 | -0.58 | -1.15 | -0.66 | 0.04 | 0.00 | 0.00 | 2.08 | 1.74 | 2.10 | 0.00 | 0.01 | -0.03 | 0.815 | 1.209 | 149.50 | 31.9 |
| 12.3 | -0.59 | -1.14 | -0.68 | 0.04 | 0.01 | -0.01 | 2.02 | 1.67 | 2.05 | 0.01 | 0.02 | -0.03 | 0.798 | 1.200 | 149.55 | 32.2 |
| 12.5 | -0.54 | -1.02 | -0.67 | 0.04 | -0.04 | 0.01 | 1.99 | 1.58 | 1.90 | 0.03 | -0.01 | -0.04 | 0.783 | 1.164 | 147.48 | 31.5 |
| 13.0 | -0.54 | -0.90 | -0.56 | -0.01 | 0.02 | -0.04 | 1.74 | 1.42 | 1.68 | 0.00 | -0.03 | -0.05 | 0.735 | 1.099 | 144.81 | 30.7 |
| 13.5 | -0.58 | -0.82 | -0.55 | 0.02 | 0.01 | 0.03 | 1.54 | 1.21 | 1.47 | 0.01 | -0.01 | -0.05 | 0.670 | 1.049 | 143.54 | 31.5 |
| 14.0 | -0.52 | -0.71 | -0.50 | 0.02 | 0.01 | 0.04 | 1.27 | 1.12 | 1.32 | 0.02 | -0.01 | -0.02 | 0.627 | 0.985 | 139.74 | 30.9 |
| 14.5 | -0.40 | -0.66 | -0.45 | 0.02 | 0.01 | 0.02 | 1.13 | 0.94 | 1.19 | 0.01 | -0.03 | 0.03 | 0.589 | 0.922 | 135.54 | 30.7 |
| 15.0 | -0.33 | -0.54 | -0.38 | 0.01 | 0.02 | 0.01 | 0.99 | 0.77 | 1.04 | 0.02 | 0.02 | 0.01 | 0.551 | 0.849 | 129.13 | 30.1 |
| 15.5 | -0.21 | -0.39 | -0.28 | 0.01 | 0.01 | 0.03 | 0.82 | 0.61 | 0.86 | 0.01 | -0.02 | 0.00 | 0.512 | 0.745 | 116.96 | 28.6 |
| 16.0 | -0.06 | -0.24 | -0.15 | -0.01 | 0.02 | 0.03 | 0.78 | 0.50 | 0.72 | 0.01 | -0.01 | 0.00 | 0.516 | 0.645 | 104.56 | 25.0 |
| 16.5 | 0.07 | -0.04 | -0.01 | 0.02 | 0.02 | 0.03 | 0.72 | 0.42 | 0.66 | 0.01 | 0.00 | 0.01 | 0.551 | 0.545 | 91.23 | 19.3 |
| 17.0 | 0.24 | 0.15 | 0.16 | 0.01 | 0.05 | 0.02 | 0.85 | 0.48 | 0.73 | 0.04 | 0.03 | 0.05 | 0.667 | 0.512 | 88.23 | 12.8 |
| 17.5 | 0.14 | 0.15 | 0.16 | -0.02 | -0.02 | -0.03 | 0.82 | 0.58 | 0.75 | 0.02 | 0.04 | 0.01 | 0.666 | 0.539 | 95.57 | 13.2 |
| 18.0 | 0.12 | 0.24 | 0.16 | -0.01 | -0.01 | -0.01 | 0.76 | 0.51 | 0.70 | 0.01 | 0.00 | -0.02 | 0.655 | 0.503 | 91.68 | 12.4 |
| 18.5 | 0.17 | 0.24 | 0.18 | -0.02 | 0.00 | -0.01 | 0.78 | 0.65 | 0.71 | -0.02 | 0.01 | 0.03 | 0.685 | 0.521 | 97.67 | 11.9 |
| 19.0 | 0.11 | 0.23 | 0.20 | 0.01 | 0.02 | 0.00 | 0.72 | 0.56 | 0.67 | -0.02 | 0.01 | 0.00 | 0.653 | 0.497 | 95.64 | 12.3 |
| 19.5 | 0.16 | 0.24 | 0.24 | 0.02 | 0.00 | -0.04 | 0.63 | 0.58 | 0.68 | 0.00 | 0.02 | 0.00 | 0.661 | 0.477 | 94.30 | 11.5 |
| 20.0 | 0.21 | 0.25 | 0.18 | 0.01 | -0.02 | -0.05 | 0.62 | 0.56 | 0.68 | 0.01 | 0.01 | -0.03 | 0.659 | 0.470 | 95.24 | 11.3 |
| 20.5 | 0.18 | 0.27 | 0.14 | 0.00 | -0.01 | 0.01 | 0.63 | 0.56 | 0.62 | 0.02 | -0.01 | -0.05 | 0.644 | 0.467 | 97.11 | 11.8 |
| 21.0 | 0.18 | 0.29 | 0.20 | -0.01 | 0.01 | 0.02 | 0.56 | 0.54 | 0.55 | 0.02 | 0.00 | -0.02 | 0.640 | 0.431 | 91.76 | 11.0 |
| 21.5 | 0.21 | 0.26 | 0.21 | -0.01 | 0.00 | 0.02 | 0.51 | 0.53 | 0.54 | 0.01 | 0.00 | 0.00 | 0.633 | 0.416 | 90.61 | 10.8 |
| 22.0 | 0.26 | 0.26 | 0.24 | -0.01 | 0.01 | 0.02 | 0.52 | 0.53 | 0.52 | 0.00 | -0.02 | 0.01 | 0.644 | 0.405 | 90.21 | 10.2 |

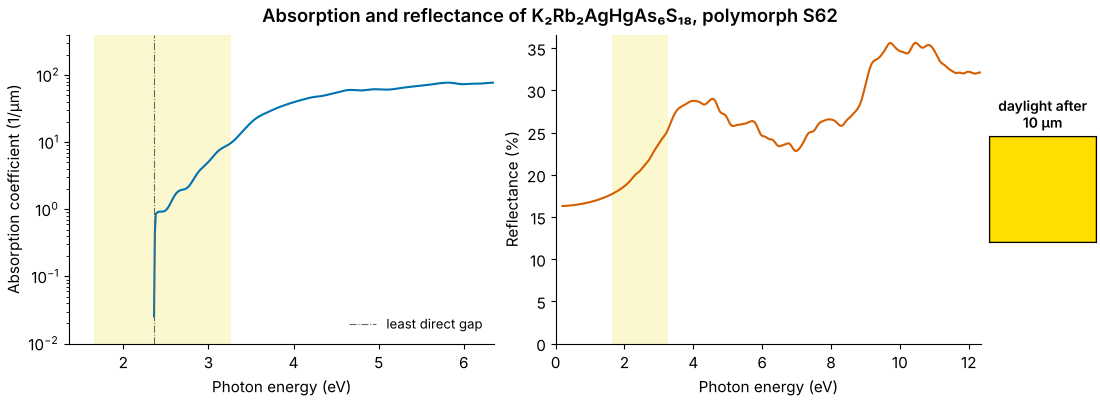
The absorption coefficient of the mean permittivity (left), and the reflectance face on as a mean over polarisations, smoothed by 0.05 eV (middle), moved up by 0.64 eV to HSE06's gap. Yellow marks the visible range. The square is the colour of daylight after 10 µm of the crystal, with no loss to reflection.

Daylight that has passed 10 µm of the crystal has the CIELAB coordinates L* 91, a* 4, b* 145, which is yellow. With no shift it has L* 0, a* 1, b* 0, which is black. Daylight and the eye are the CIE's standards, D65 and the observer of 1931.

These are the most prominent peaks of the mean ε₂ between bands below 12 eV, after smoothing by 0.1 eV. The shares are those of the transitions within 0.25 eV of each, by the shells on which they start and end.

| Energy (eV) | ε₂ | Largest shares |
| --- | --- | --- |
| 4.56 | 6.39 | S p → As p 24% and S p → S p 23% |
| 9.06 | 5.63 | S p → S p 12% and S p → As p 12% |

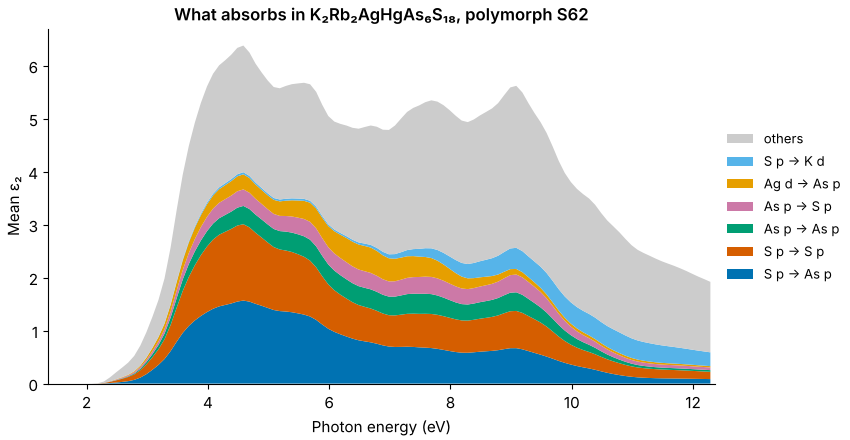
The mean ε₂, moved up by 0.64 eV to HSE06's gap, smoothed by 0.1 eV and split by the shells on which its transitions start and end. The shares are those at the coarser mesh's points, by the states' weights in the atoms' spheres.

#### Energy loss and films

A fast electron loses energy in proportion to −Im(1/ε), which peaks at a plasmon, where ε₁ passes through zero. A peak at which ε₁ stays far from zero comes from transitions between bands, and the main plasmon can lie above the range shown. Local fields, which are left out, move such peaks, and transitions above 30 eV count here only by their static part.

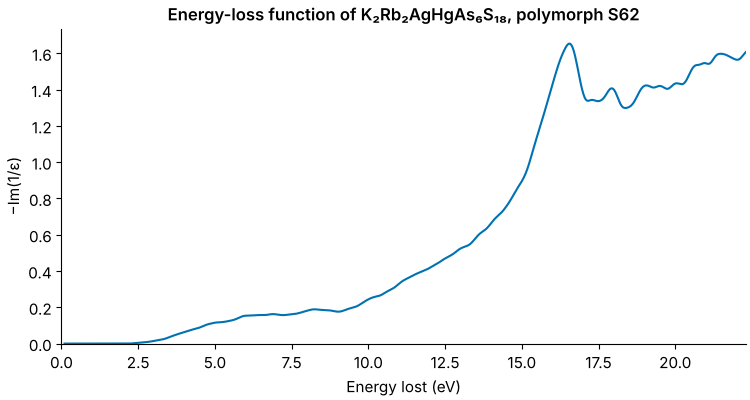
The loss function of the mean permittivity, as fast electrons would see it at small angles, moved up by 0.64 eV to HSE06's gap, smoothed by 0.1 eV.

| Peak (eV) | −Im(1/ε) | ε₁ there | ε₂ there |
| --- | --- | --- | --- |
| 16.56 | 1.65 | 0.03 | 0.59 |

A free-standing film of thickness d passes the share |(1 − r²) e^(iδ) / (1 − r² e^(2iδ))|² of the light, with r = (√ε − 1)/(√ε + 1) and δ = 2π √ε d/λ. The table gives it in %, for the mean permittivity.

| Wavelength (nm) | 50 nm | 200 nm | 1000 nm |
| --- | --- | --- | --- |
| 193 | 1.7 | 0.0 | 0.0 |
| 248 | 3.3 | 0.0 | 0.0 |
| 355 | 24.9 | 1.1 | 0.0 |
| 405 | 39.9 | 18.5 | 0.1 |
| 486 | 41.7 | 50.6 | 20.6 |
| 589 | 47.4 | 60.5 | 52.1 |
| 656 | 51.2 | 47.8 | 50.9 |
| 1064 | 70.6 | 91.8 | 50.4 |
| 1550 | 83.0 | 54.4 | 96.4 |
| 2500 | 92.6 | 55.3 | 90.1 |

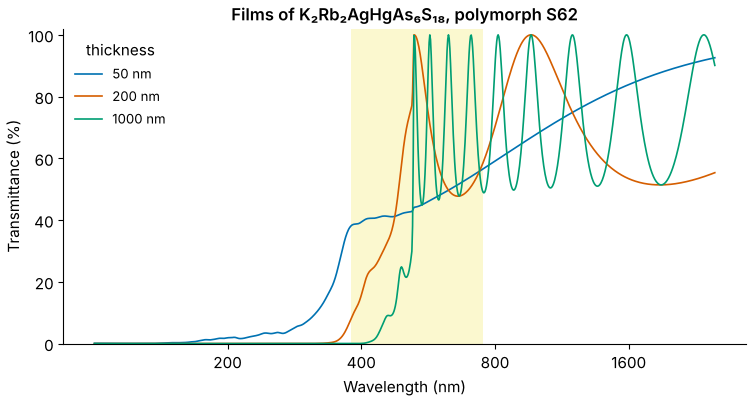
The transmittance of free-standing films of fine grains, with their interference fringes, moved up by 0.64 eV to HSE06's gap. Yellow marks the visible range.

#### Refractive index

Under the gap the principal indices are the roots of the tensor's eigenvalues, and the birefringence is the greatest less the least. The lattice's part, which lowers the index in the infrared, is left out.

| Wavelength (nm) | Least | Middle | Greatest | Mean | Birefringence |
| --- | --- | --- | --- | --- | --- |
| 589 | 2.487 | 2.532 | 2.622 | 2.547 | 0.136 |
| 656 | 2.445 | 2.483 | 2.562 | 2.497 | 0.118 |
| 1064 | 2.360 | 2.388 | 2.452 | 2.400 | 0.092 |
| 1550 | 2.336 | 2.363 | 2.423 | 2.374 | 0.087 |
| 2500 | 2.324 | 2.350 | 2.408 | 2.361 | 0.084 |
| 5000 | 2.318 | 2.345 | 2.401 | 2.355 | 0.083 |

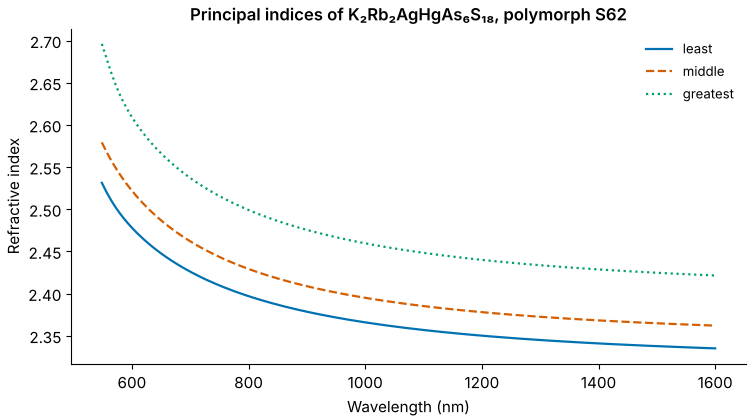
The three principal refractive indices where the crystal doesn't absorb by direct transitions, moved up by 0.64 eV to HSE06's gap. The lattice's part is left out.

Up to 1.77 eV the mean permittivity fits Sellmeier's form n² = 3.1055 + 2.4310 λ²/(λ² − 0.09571), with λ in µm, and misses by 2.7e-04 as a root mean square. From it come the group index, n − λ dn/dλ, and the dispersion of the group velocity, λ³/(2πc²) d²n/dλ². The lattice's part, which turns the dispersion negative in the infrared, is left out.

| Wavelength (nm) | Index | Group index | Dispersion (fs²/mm) |
| --- | --- | --- | --- |
| 1064 | 2.400 | 2.502 | 640 |
| 1550 | 2.374 | 2.419 | 382 |
| 2500 | 2.361 | 2.377 | 220 |

#### Excitons

The gap is indirect, so this is the exciton between the two band edges, and not the one that light makes directly. The band structure's run gave the edges' curvatures along x, y and z, as inverse masses in units of the free electron's: 0.588, 0.021, 0.556 for holes and 0.168, 0.525, 0.378 for electrons. Their means are 0.388 and 0.357, so the reduced mass is μ = 1/(0.388 + 0.357) = 1.342. With the electronic permittivity ε = 5.54, the hydrogen model binds an exciton by 13.606 eV × μ/ε² = 596 meV, at a radius of 0.529 Å × ε/μ = 2.2 Å. That radius is under 8 Å, the least at which the model is trusted here, so the number only says that the exciton is tightly bound.

#### As a solar absorber

A film of thickness d with a mirror behind it absorbs the share 1 − exp(−2αd) of each energy in the standard spectrum AM1.5G (ASTM G173, 1000 W/m²), which gives its short-circuit current J. Its dark current is taken as the emission of a perfect absorber with its gap of 2.3278 eV, without spin–orbit coupling, at 300 K: J₀ = 2πq (kT)³ (x² + 2x + 2) exp(−x)/(h³c²) = 1.78e-33 mA/cm², with q the electron's charge and x the gap over kT. So a weak edge lowers the current, and isn't allowed to raise the open-circuit voltage, V = kT ln(J/J₀ + 1)/q. The efficiency is the greatest power on the diode's curve, J × V × the fill factor, over the sunlight's. All the sunlight above the gap would give 8.5 mA/cm² and 15.9%, which is Shockley and Queisser's limit. Defects, reflection and transport are left out.

| Thickness (nm) | J (mA/cm²) | Share of the light above the gap (%) | V (V) | Fill factor | Efficiency (%) |
| --- | --- | --- | --- | --- | --- |
| 50 | 2.24 | 26 | 1.970 | 0.931 | 4.1 |
| 100 | 3.40 | 40 | 1.981 | 0.931 | 6.3 |
| 200 | 4.77 | 56 | 1.990 | 0.931 | 8.8 |
| 500 | 6.57 | 77 | 1.998 | 0.932 | 12.2 |
| 1000 | 7.52 | 88 | 2.002 | 0.932 | 14.0 |
| 2000 | 7.92 | 93 | 2.003 | 0.932 | 14.8 |
| 5000 | 8.02 | 94 | 2.003 | 0.932 | 15.0 |

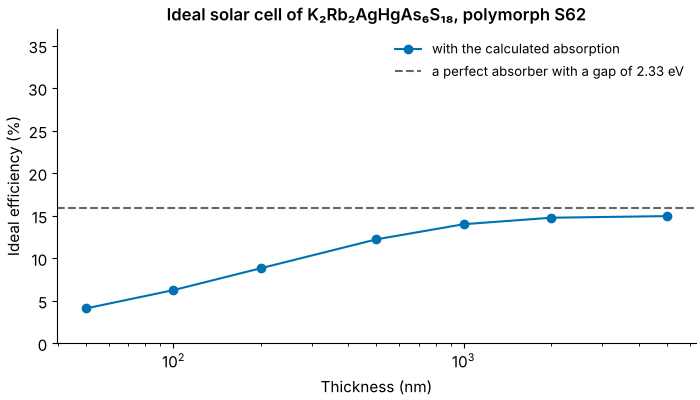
An ideal solar cell's efficiency against the film's thickness, with two passes of the light and a perfect absorber's dark current.

#### Error bars

Each value was found again from the coarser mesh's spectrum, and with the gap raised by its own error bar. Its error bar is the root of the sum of the two changes' squares. That covers the sampling of the Brillouin zone alone. The last column has each value with r²SCAN+rVV10's own gap, and so shows how much it hangs on the functional. Neither covers excitons, local fields or the lattice's motion.

|  | Finer mesh | Coarser mesh | Gap raised by its error bar | ± | With no shift |
| --- | --- | --- | --- | --- | --- |
| Mean electronic permittivity after the shift | 5.536 | 5.565 | 5.536 | 0.028 | 6.095 |
| Least principal permittivity | 5.366 | 5.384 | 5.366 | 0.018 | 5.885 |
| Greatest principal permittivity | 5.755 | 5.792 | 5.755 | 0.037 | 6.370 |
| Mean index at 589 nm | 2.5469 | 2.5590 | 2.5468 | 0.0120 | – |
| Birefringence at 589 nm without local fields | 0.1357 | 0.1349 | 0.1356 | 0.0007 | – |
| Energy at which absorption first reaches 1 per µm (eV) | 2.509 | 2.378 | 2.509 | 0.131 | 1.934 |
| Absorption 0.5 eV above the least direct gap (1/µm) | 3.30 | 3.40 | 3.30 | 0.10 | 2.53 |
| Absorption 1 eV above the least direct gap (1/µm) | 12.71 | 12.64 | 12.71 | 0.07 | 10.19 |
| Ideal solar efficiency of a 500 nm film (%) | 12.23 | 12.97 | 12.23 | 0.74 | 22.33 |
| Ideal solar efficiency of a 2 µm film (%) | 14.77 | 14.88 | 14.78 | 0.11 | 27.33 |
| Solar limit of a perfect absorber with the same gap (%) | 15.92 | 15.92 | 15.91 | 0.01 | 29.11 |
| Reflectance at 589 nm (%) | 19.02 | 19.18 | 19.01 | 0.17 | 22.50 |

The error bar of HSE06's gaps is the 0.0004 eV between its two meshes, and covers the mesh alone.

#### Limits

The shift rests on HSE06. Another hybrid can give another gap, which the error bars don't cover.

The exciton's radius is too small for the hydrogen model, so its binding is only a rough size.

Local fields differ between the axes, so they can change the birefringence by far more than its error bar here. A self-consistent response to a field includes them, and this spectrum doesn't.

Gaussians at a few k-points give the absorption just above the edge as separate bumps, and what they spill under the least direct gap is cut from ε₂ but kept in ε₁. So the onset and any thin film's efficiency are rough.



Further known sources of error: the limited number of empty bands.

## Carrier masses of K2Rb2AgHgAs6S18 (S62)

The bands are VASP's, in r²SCAN, with a Hubbard U where the polymorph has one.

The values are those of state S62, which stands for the polymorph.

### The bands

The cell, in Å, is the one relaxed in r²SCAN+rVV10, with 60 atoms. Tensors below are in its Cartesian frame, directions in square brackets are the nearest short multiples of its vectors, within 8°, and k-points are fractions of its reciprocal vectors.

```
    7.1144     0.0052     0.0278
   -0.1587    14.9348    -0.0429
   -2.2502    -0.2619    15.0345
```

The density was found in r²SCAN without spin–orbit coupling, in VASP, with plane waves to 500 eV on a 4×2×2 mesh. rVV10, which serves the forces, is left out. The last run stopped on the change in energy, with the density's residual still at 0.024.

VASP printed these iterations, with the energy, its change and the residuals:

```
       N       E                     dE             d eps       ncg     rms          rms(c)
DAV:   1    -0.727427567185E+03   -0.72743E+03   -0.19513E+01 11475   0.278E+01    0.694E+00
DAV:   2    -0.726826604353E+03    0.60096E+00   -0.54884E+00 11640   0.144E+01    0.217E+01
DAV:   3    -0.726878369061E+03   -0.51765E-01   -0.77369E-01 11670   0.184E+00    0.225E+01
DAV:   4    -0.727025923380E+03   -0.14755E+00   -0.12011E-01 11715   0.321E+00    0.228E+01
DAV:   5    -0.726980253547E+03    0.45670E-01   -0.29034E+00 12660   0.160E+01    0.554E+01
DAV:   6    -0.726865970459E+03    0.11428E+00   -0.10244E+00 11595   0.477E+00    0.428E+01
DAV:   7    -0.727592091891E+03   -0.72612E+00   -0.68263E+00 12540   0.216E+01    0.143E+01
DAV:   8    -0.728722921447E+03   -0.11308E+01   -0.62241E+00 11955   0.507E+00    0.273E+01
DAV:   9    -0.728556684888E+03    0.16624E+00   -0.21768E-01 11535   0.121E+00    0.268E+01
DAV:  10    -0.728186802604E+03    0.36988E+00   -0.79283E-02 12780   0.195E+00    0.284E+01
DAV:  11    -0.727327004619E+03    0.85980E+00   -0.82256E-01 12090   0.659E+00    0.348E+01
DAV:  12    -0.727216063592E+03    0.11094E+00   -0.64589E-01 12150   0.187E+00    0.329E+01
DAV:  13    -0.727137767771E+03    0.78296E-01   -0.50045E-02 13410   0.115E+00    0.320E+01
DAV:  14    -0.726924987621E+03    0.21278E+00   -0.15003E-01 12915   0.292E+00    0.277E+01
DAV:  15    -0.726831087896E+03    0.93900E-01   -0.29926E-01 13065   0.228E+00    0.232E+01
DAV:  16    -0.726833067111E+03   -0.19792E-02   -0.41503E-02 10935   0.471E-01    0.188E+01
DAV:  17    -0.726754543029E+03    0.78524E-01   -0.18650E-01 13350   0.351E+00    0.821E+00
DAV:  18    -0.726766086341E+03   -0.11543E-01   -0.14307E-01 11325   0.668E-01    0.600E+00
DAV:  19    -0.726770670417E+03   -0.45841E-02   -0.28658E-02 12420   0.992E-01    0.127E+00
DAV:  20    -0.726770706255E+03   -0.35838E-04   -0.11327E-02 10440   0.306E-01    0.905E-01
DAV:  21    -0.726765402895E+03    0.53034E-02   -0.80581E-03 10845   0.793E-01    0.846E-01
DAV:  22    -0.726765976453E+03   -0.57356E-03   -0.77829E-03 10095   0.143E-01    0.304E-01
DAV:  23    -0.726765904902E+03    0.71551E-04   -0.22666E-04  5685   0.806E-02    0.357E-01
DAV:  24    -0.726765810014E+03    0.94888E-04   -0.55189E-04  7755   0.934E-02    0.264E-01
DAV:  25    -0.726765850975E+03   -0.40961E-04   -0.19975E-04  5430   0.585E-02    0.240E-01
DAV:  26    -0.726765849305E+03    0.16708E-05   -0.63094E-05  4515   0.334E-02
   1 F= -.72676585E+03 E0= -.72676585E+03  d E =-.194084E-31
```

Transport needs the bands' slopes within a few kT of each edge, which a uniform mesh smooths over where a valley is narrow. So the levels were found on a 6×4×4 mesh. No band bends sharply enough near an edge to need a finer spacing there. The mesh has 52 distinct k-points. 25 valence and 15 conduction bands come within 1.2 eV of the edges, and BoltzTraP2 fitted each by a Fourier series that reaches 111 Å in real space. The density, the levels and the fit took 6322 s on 60 CPUs (AMD EPYC).

These are the levels in eV that VASP returned at those k-points, beginning with the nearest to either edge. V1 is the highest valence level and C1 the lowest conduction level.

| k | V3 | V2 | V1 | C1 | C2 | C3 |
| --- | --- | --- | --- | --- | --- | --- |
| (0, 0.5, 0.5) | 2.1521 | 2.2716 | 2.3465 | 4.0920 | 4.3535 | 4.6038 |
| (0, 0, 0) | 2.1743 | 2.2434 | 2.2896 | 4.0479 | 4.2801 | 4.6265 |
| (0, 0.25, 0.5) | 2.1553 | 2.2779 | 2.3457 | 4.0847 | 4.3429 | 4.5792 |
| (0, 0, 0.5) | 2.1558 | 2.2850 | 2.3446 | 4.0772 | 4.3335 | 4.5594 |
| (0, 0, 0.25) | 2.1608 | 2.2627 | 2.3222 | 4.0615 | 4.3061 | 4.6240 |
| (0, 0.25, 0) | 2.1650 | 2.2381 | 2.2941 | 4.0653 | 4.2925 | 4.6539 |
| (0.167, 0, 0) | 2.1654 | 2.2212 | 2.2989 | 4.0674 | 4.3631 | 4.6194 |
| (0, 0.5, 0.25) | 2.1568 | 2.2503 | 2.3252 | 4.0868 | 4.3313 | 4.6318 |
| (0, 0.25, 0.25) | 2.1580 | 2.2518 | 2.3250 | 4.0716 | 4.3095 | 4.6307 |
| (0, 0.25, −0.25) | 2.1601 | 2.2601 | 2.3227 | 4.0773 | 4.3261 | 4.6234 |
| (0.167, 0, −0.25) | 2.1849 | 2.2660 | 2.2941 | 4.0779 | 4.3934 | 4.6064 |
| (0, 0.5, 0) | 2.1556 | 2.2344 | 2.2974 | 4.0819 | 4.3077 | 4.6756 |
| (0.167, −0.25, 0) | 2.1651 | 2.2150 | 2.2995 | 4.0821 | 4.3764 | 4.6291 |
| (0.167, 0.25, 0) | 2.1642 | 2.2237 | 2.3002 | 4.0829 | 4.3625 | 4.6325 |
| (0.167, 0, 0.25) | 2.1600 | 2.2037 | 2.3075 | 4.0837 | 4.3773 | 4.6146 |
| (0.167, −0.25, 0.25) | 2.1422 | 2.2030 | 2.3085 | 4.0948 | 4.3935 | 4.6260 |
| (0.167, 0.5, 0.25) | 2.1447 | 2.2035 | 2.3079 | 4.1074 | 4.3867 | 4.6347 |
| (0.167, 0.25, 0.25) | 2.1615 | 2.2042 | 2.3069 | 4.0961 | 4.3708 | 4.6190 |
| (0.167, 0, 0.5) | 2.1872 | 2.2410 | 2.3051 | 4.0951 | 4.4096 | 4.5797 |
| (0.167, −0.25, −0.25) | 2.1859 | 2.2665 | 2.2880 | 4.0894 | 4.4002 | 4.6096 |
| (0.167, −0.25, 0.5) | 2.1846 | 2.2347 | 2.3048 | 4.1024 | 4.4185 | 4.6045 |
| (0.167, 0.25, 0.5) | 2.1900 | 2.2437 | 2.3015 | 4.1088 | 4.4122 | 4.5849 |
| (0.167, 0.5, 0.5) | 2.1876 | 2.2369 | 2.3015 | 4.1163 | 4.4210 | 4.6128 |
| (0.167, 0.5, 0) | 2.1647 | 2.2176 | 2.3007 | 4.0976 | 4.3762 | 4.6381 |
| (0.167, 0.25, −0.25) | 2.1870 | 2.2687 | 2.2921 | 4.0950 | 4.4014 | 4.6152 |
| (0.167, 0.5, −0.25) | 2.1879 | 2.2694 | 2.2859 | 4.1065 | 4.4088 | 4.6171 |
| (0.333, 0, −0.25) | 2.1278 | 2.1770 | 2.2685 | 4.1586 | 4.5344 | 4.6733 |
| (0.333, 0.25, −0.25) | 2.1294 | 2.1784 | 2.2672 | 4.1674 | 4.5314 | 4.6757 |
| (0.333, 0, 0) | 2.1243 | 2.1605 | 2.2668 | 4.1426 | 4.5160 | 4.6781 |
| (0.333, −0.25, 0) | 2.1242 | 2.1583 | 2.2661 | 4.1519 | 4.5112 | 4.6756 |
| (0.333, −0.25, −0.25) | 2.1281 | 2.1767 | 2.2652 | 4.1678 | 4.5290 | 4.6741 |
| (0.333, 0.25, 0) | 2.1233 | 2.1652 | 2.2641 | 4.1524 | 4.5095 | 4.6826 |
| (0.333, 0.5, −0.25) | 2.1293 | 2.1784 | 2.2638 | 4.1768 | 4.5263 | 4.6681 |
| (0.333, 0.5, 0) | 2.1236 | 2.1629 | 2.2634 | 4.1619 | 4.5043 | 4.6876 |
| (0.5, 0, 0) | 2.0799 | 2.1416 | 2.2504 | 4.2026 | 4.5703 | 4.6821 |
| (0.5, 0.25, 0) | 2.0814 | 2.1417 | 2.2467 | 4.2095 | 4.5568 | 4.6954 |
| (0.333, 0, 0.25) | 2.1050 | 2.1637 | 2.2291 | 4.1509 | 4.5071 | 4.6544 |
| (0.5, 0.5, 0) | 2.0833 | 2.1418 | 2.2429 | 4.2167 | 4.5439 | 4.7093 |
| (0.333, −0.25, 0.25) | 2.0969 | 2.1618 | 2.2288 | 4.1619 | 4.5086 | 4.6679 |
| (0.333, 0.25, 0.25) | 2.1004 | 2.1690 | 2.2273 | 4.1621 | 4.4994 | 4.6456 |
| (0.333, 0, 0.5) | 2.1332 | 2.1784 | 2.2230 | 4.1666 | 4.5258 | 4.6465 |
| (0.333, 0.5, 0.25) | 2.0921 | 2.1670 | 2.2270 | 4.1737 | 4.4981 | 4.6668 |
| (0.333, 0.25, 0.5) | 2.1332 | 2.1757 | 2.2255 | 4.1766 | 4.5239 | 4.6394 |
| (0.333, 0.5, 0.5) | 2.1331 | 2.1748 | 2.2200 | 4.1884 | 4.5224 | 4.6498 |
| (0.333, −0.25, 0.5) | 2.1333 | 2.1775 | 2.2173 | 4.1779 | 4.5256 | 4.6555 |
| (0.5, 0, 0.25) | 2.0937 | 2.1305 | 2.2053 | 4.2127 | 4.5633 | 4.6892 |
| (0.5, 0.25, 0.25) | 2.0934 | 2.1344 | 2.2047 | 4.2192 | 4.5577 | 4.6920 |
| (0.5, 0.25, −0.25) | 2.0901 | 2.1310 | 2.2016 | 4.2206 | 4.5530 | 4.7100 |
| (0.5, 0.5, 0.25) | 2.0901 | 2.1345 | 2.2012 | 4.2274 | 4.5469 | 4.7204 |
| (0.5, 0, 0.5) | 2.1001 | 2.1219 | 2.1494 | 4.2228 | 4.5518 | 4.6960 |
| (0.5, 0.25, 0.5) | 2.0957 | 2.1179 | 2.1550 | 4.2297 | 4.5499 | 4.7039 |
| (0.5, 0.5, 0.5) | 2.0903 | 2.1146 | 2.1603 | 4.2368 | 4.5477 | 4.7130 |

BoltzTraP2 returned 2.3464 eV for the valence band's top and 4.0479 eV for the conduction band's bottom. Their difference is a gap of 1.701 eV, against 1.689 eV in the run that relaxed the cell, which had rVV10 and other settings. A semilocal gap is too narrow, and a hybrid functional widens it by mixing in exact exchange. In separate runs in our DFT code, the dielectric-dependent hybrid of r²SCAN made this state's gap 1.175 eV wider than r²SCAN did, so for transport the two sides were moved that much further apart. That matters only for carriers that heat excites across it, and leaves the masses as they are.

A series can swing between its points, so 36 further k-points beside the edges were calculated and kept out of the fit:

| k | V1 calculated | V1 fitted | C1 calculated | C1 fitted |
| --- | --- | --- | --- | --- |
| (0.005, −0.018, −0.011) | 2.2897 | 2.2897 | 4.0480 | 4.0480 |
| (−0.026, −0.013, 0.028) | 2.2899 | 2.2903 | 4.0484 | 4.0485 |
| (−0.016, 0.048, −0.071) | 2.2963 | 2.2949 | 4.0507 | 4.0507 |
| (−0.068, 0.088, 0.057) | 2.2907 | 2.2928 | 4.0523 | 4.0528 |
| (0.005, −0.018, 0.239) | 2.3214 | 2.3209 | 4.0611 | 4.0611 |
| (−0.026, −0.013, 0.278) | 2.3196 | 2.3226 | 4.0636 | 4.0639 |
| (−0.016, 0.048, 0.179) | 2.3060 | 2.3078 | 4.0548 | 4.0552 |
| (−0.068, 0.088, 0.307) | 2.3127 | 2.3183 | 4.0665 | 4.0674 |
| (0.005, −0.018, 0.489) | 2.3445 | 2.3446 | 4.0772 | 4.0772 |
| (−0.026, −0.013, −0.472) | 2.3438 | 2.3437 | 4.0775 | 4.0774 |
| (−0.016, 0.048, 0.429) | 2.3410 | 2.3418 | 4.0752 | 4.0753 |
| (−0.068, 0.088, −0.443) | 2.3394 | 2.3390 | 4.0802 | 4.0797 |
| (0.005, 0.232, −0.011) | 2.2937 | 2.2937 | 4.0636 | 4.0637 |
| (−0.026, 0.237, 0.028) | 2.2929 | 2.2940 | 4.0634 | 4.0637 |
| (−0.016, 0.298, −0.071) | 2.2994 | 2.2993 | 4.0722 | 4.0721 |
| (−0.068, 0.338, 0.057) | 2.2950 | 2.2958 | 4.0749 | 4.0752 |
| (0.005, 0.232, 0.239) | 2.3243 | 2.3237 | 4.0698 | 4.0697 |
| (−0.026, 0.237, 0.278) | 2.3224 | 2.3246 | 4.0714 | 4.0719 |
| (−0.016, 0.298, 0.179) | 2.3102 | 2.3110 | 4.0717 | 4.0720 |
| (−0.068, 0.338, 0.307) | 2.3141 | 2.3178 | 4.0819 | 4.0830 |
| (0.005, 0.232, 0.489) | 2.3455 | 2.3455 | 4.0838 | 4.0838 |
| (−0.026, 0.237, −0.472) | 2.3452 | 2.3449 | 4.0841 | 4.0841 |
| (−0.016, 0.298, 0.429) | 2.3426 | 2.3434 | 4.0842 | 4.0846 |
| (−0.068, 0.338, −0.443) | 2.3403 | 2.3400 | 4.0909 | 4.0911 |
| (0.005, 0.482, 0.239) | 2.3248 | 2.3244 | 4.0862 | 4.0861 |
| (−0.026, 0.487, 0.278) | 2.3227 | 2.3244 | 4.0874 | 4.0877 |
| (−0.016, −0.452, 0.179) | 2.3097 | 2.3112 | 4.0847 | 4.0847 |
| (−0.068, −0.412, 0.307) | 2.3126 | 2.3167 | 4.0913 | 4.0915 |
| (0.005, 0.482, 0.489) | 2.3465 | 2.3464 | 4.0920 | 4.0920 |
| (−0.026, 0.487, −0.472) | 2.3456 | 2.3455 | 4.0925 | 4.0925 |
| (−0.016, −0.452, 0.429) | 2.3427 | 2.3429 | 4.0918 | 4.0918 |
| (−0.068, −0.412, −0.443) | 2.3394 | 2.3389 | 4.0953 | 4.0952 |
| (0.171, −0.018, −0.011) | 2.2978 | 2.2983 | 4.0687 | 4.0687 |
| (0.14, −0.013, 0.028) | 2.3035 | 2.3007 | 4.0617 | 4.0616 |
| (0.15, 0.048, −0.071) | 2.2964 | 2.2962 | 4.0643 | 4.0644 |
| (0.099, 0.088, 0.057) | 2.3084 | 2.3022 | 4.0579 | 4.0578 |

Over all the bands, weighted by how near each level is to its edge, the root mean square miss is 2.1 meV. The series doesn't overshoot the calculated edges.

### Valleys and band edges

A valley is a minimum of a band's distance from the gap. Minima with a barrier of under 15 meV between them count as one valley, which is placed at a point of symmetry if it holds one, and its depth is that of its lowest point. These lie within 0.3 eV of their edge. Copies are those that symmetry makes, less any that are joined in that way, and more copies or bands hold more carriers at the same energy.

| Carriers | k | Depth (eV) | Copies | Bands |
| --- | --- | --- | --- | --- |
| holes | (0, 0.5, 0.5) | 0.000 | 1 | 1 |
| holes | (0, 0, 0.5) | 0.062 | 1 | 1 |
| holes | (0.167, 0.417, −0.375) | 0.151 | 2 | 1 |
| holes | (0, 0.5, 0.5) | 0.220 | 1 | 1 |
| electrons | (0, 0, 0) | 0.000 | 1 | 1 |
| electrons | (0, 0, 0) | 0.232 | 1 | 1 |

The highest valence band is 0.20 eV wide among the calculated points, and the lowest conduction band 0.19 eV.

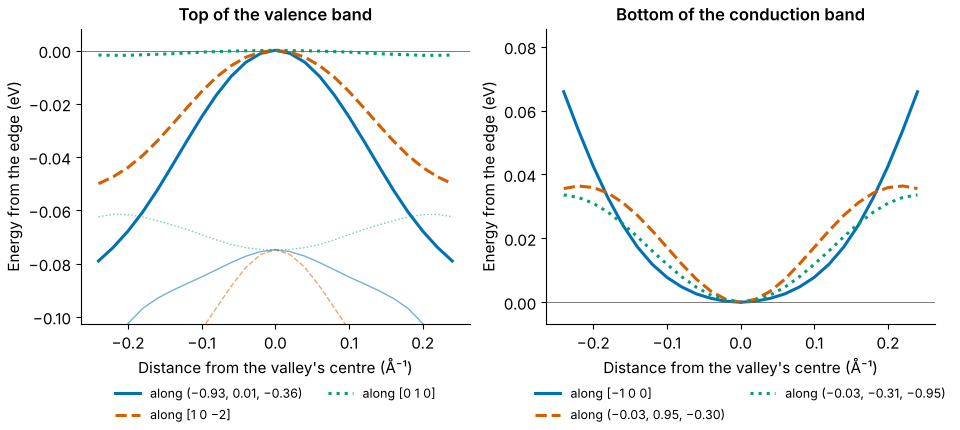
The interpolated bands of K2Rb2AgHgAs6S18 (S62) near each edge, in r²SCAN, along the three principal axes of that side's conductivity. Thick lines are the band at the edge, and thin ones any of the next three that come into view. The two panels have their own scales.

The band at the holes' edge, in eV from that edge, through k = (0, 0.5, 0.5):

| Distance (Å⁻¹) | Along (−0.93, 0.01, −0.36) | Along [1 0 −2] | Along [0 1 0] |
| --- | --- | --- | --- |
| −0.24 | −0.0790 | −0.0500 | −0.0017 |
| −0.22 | −0.0739 | −0.0474 | −0.0018 |
| −0.20 | −0.0678 | −0.0439 | −0.0018 |
| −0.18 | −0.0606 | −0.0394 | −0.0016 |
| −0.16 | −0.0523 | −0.0339 | −0.0014 |
| −0.14 | −0.0432 | −0.0278 | −0.0012 |
| −0.12 | −0.0339 | −0.0215 | −0.0009 |
| −0.10 | −0.0249 | −0.0154 | −0.0006 |
| −0.08 | −0.0167 | −0.0100 | −0.0004 |
| −0.06 | −0.0097 | −0.0057 | −0.0002 |
| −0.04 | −0.0044 | −0.0025 | −0.0001 |
| −0.02 | −0.0011 | −0.0006 | 0.0000 |
| 0.00 | 0.0001 | 0.0001 | 0.0001 |
| 0.02 | −0.0011 | −0.0006 | 0.0000 |
| 0.04 | −0.0044 | −0.0025 | −0.0001 |
| 0.06 | −0.0097 | −0.0057 | −0.0002 |
| 0.08 | −0.0167 | −0.0100 | −0.0004 |
| 0.10 | −0.0249 | −0.0154 | −0.0006 |
| 0.12 | −0.0339 | −0.0215 | −0.0009 |
| 0.14 | −0.0432 | −0.0278 | −0.0012 |
| 0.16 | −0.0523 | −0.0339 | −0.0014 |
| 0.18 | −0.0606 | −0.0394 | −0.0016 |
| 0.20 | −0.0678 | −0.0439 | −0.0018 |
| 0.22 | −0.0739 | −0.0474 | −0.0018 |
| 0.24 | −0.0790 | −0.0500 | −0.0017 |

Its rise is its mean move away from the gap at ±0.04 Å⁻¹, and a parabola has m/mₑ = 3.81 eV Å² × k² over that rise. These masses are the fitted series' at this one point, and the next section's average over all the warm carriers.

| Along | Rise (meV) | Mass (mₑ) |
| --- | --- | --- |
| (−0.93, 0.01, −0.36) | 4.50 | 1.4 |
| [1 0 −2] | 2.60 | 2.3 |
| [0 1 0] | 0.20 | flat |

The band at the electrons' edge, in eV from that edge, through k = (0, 0, 0):

| Distance (Å⁻¹) | Along [−1 0 0] | Along (−0.03, 0.95, −0.30) | Along (−0.03, −0.31, −0.95) |
| --- | --- | --- | --- |
| −0.24 | 0.0659 | 0.0356 | 0.0336 |
| −0.22 | 0.0538 | 0.0364 | 0.0328 |
| −0.20 | 0.0426 | 0.0359 | 0.0310 |
| −0.18 | 0.0327 | 0.0342 | 0.0282 |
| −0.16 | 0.0242 | 0.0312 | 0.0246 |
| −0.14 | 0.0173 | 0.0272 | 0.0205 |
| −0.12 | 0.0119 | 0.0224 | 0.0161 |
| −0.10 | 0.0078 | 0.0172 | 0.0119 |
| −0.08 | 0.0048 | 0.0120 | 0.0080 |
| −0.06 | 0.0026 | 0.0072 | 0.0047 |
| −0.04 | 0.0012 | 0.0034 | 0.0022 |
| −0.02 | 0.0003 | 0.0009 | 0.0006 |
| 0.00 | 0.0000 | 0.0000 | 0.0000 |
| 0.02 | 0.0003 | 0.0009 | 0.0006 |
| 0.04 | 0.0012 | 0.0034 | 0.0022 |
| 0.06 | 0.0026 | 0.0072 | 0.0047 |
| 0.08 | 0.0048 | 0.0120 | 0.0080 |
| 0.10 | 0.0078 | 0.0172 | 0.0119 |
| 0.12 | 0.0119 | 0.0224 | 0.0161 |
| 0.14 | 0.0173 | 0.0272 | 0.0205 |
| 0.16 | 0.0242 | 0.0312 | 0.0246 |
| 0.18 | 0.0327 | 0.0342 | 0.0282 |
| 0.20 | 0.0426 | 0.0359 | 0.0310 |
| 0.22 | 0.0538 | 0.0364 | 0.0328 |
| 0.24 | 0.0659 | 0.0356 | 0.0336 |

Its rises and masses are found in the same way. A rise that is smaller than the fit's miss gives only a rough mass.

| Along | Rise (meV) | Mass (mₑ) |
| --- | --- | --- |
| [−1 0 0] | 1.20 | 5.1 |
| (−0.03, 0.95, −0.30) | 3.40 | 1.8 |
| (−0.03, −0.31, −0.95) | 2.20 | 2.8 |

### Effective masses

The mass that counts for conduction averages over every valley and band that the carriers occupy. With one time τ between collisions, σ = ne²τ/m, so the calculated σ/τ and n give the tensor 1/m without any knowledge of τ.

For holes at 300 K, BoltzTraP2 returned these densities and conductivities, with σ/τ in 10¹⁶ S/(m s):

| Fermi level into the band (eV) | Holes per cm³ | xx | xy | xz | yy | yz | zz |
| --- | --- | --- | --- | --- | --- | --- | --- |
| −0.250 | 1.27×10¹⁶ | 0.0117 | −0.0001 | 0.0016 | 0.0001 | −0.0002 | 0.0081 |
| −0.230 | 2.75×10¹⁶ | 0.0253 | −0.0001 | 0.0035 | 0.0002 | −0.0004 | 0.0175 |
| −0.210 | 5.95×10¹⁶ | 0.0547 | −0.0003 | 0.0076 | 0.0005 | −0.0008 | 0.0379 |
| −0.190 | 1.29×10¹⁷ | 0.1186 | −0.0006 | 0.0165 | 0.0011 | −0.0017 | 0.0822 |
| −0.170 | 2.80×10¹⁷ | 0.2571 | −0.0012 | 0.0358 | 0.0024 | −0.0036 | 0.1780 |
| −0.150 | 6.06×10¹⁷ | 0.5568 | −0.0027 | 0.0774 | 0.0052 | −0.0078 | 0.3854 |
| −0.130 | 1.31×10¹⁸ | 1.2049 | −0.0057 | 0.1672 | 0.0113 | −0.0169 | 0.8336 |
| −0.110 | 2.83×10¹⁸ | 2.6019 | −0.0123 | 0.3595 | 0.0243 | −0.0365 | 1.7983 |
| −0.090 | 6.10×10¹⁸ | 5.5946 | −0.0264 | 0.7660 | 0.0524 | −0.0782 | 3.8580 |
| −0.070 | 1.31×10¹⁹ | 11.9208 | −0.0555 | 1.6002 | 0.1123 | −0.1659 | 8.1814 |
| −0.050 | 2.75×10¹⁹ | 24.9371 | −0.1133 | 3.2065 | 0.2374 | −0.3440 | 16.9468 |
| −0.030 | 5.65×10¹⁹ | 50.3711 | −0.2177 | 5.8988 | 0.4895 | −0.6827 | 33.5733 |

Between those rows, the 1.0×10¹⁷ holes per cm³ of a net doping of 10¹⁷ have this σ/τ, in the same unit:

```
    0.091981    -0.000438     0.012807
   -0.000438     0.000858    -0.001291
    0.012807    -0.001291     0.063691
```

Dividing by ne²/mₑ = 0.2818, also in that unit, gives 1/m in 1/mₑ:

```
    0.32641    -0.00155     0.04545
   -0.00155     0.00305    -0.00458
    0.04545    -0.00458     0.22602
```

Its principal masses are 2.9 along (0.93, −0.01, 0.36), 4.8 along [−1 0 2] and over 30 along [0 1 0]. The conductivity mass of grains side by side is their harmonic mean, 5.40 mₑ. The Fermi level lies 0.197 eV from the edge, inside the gap, where one parabolic band of free electrons would hold 1.25×10¹⁶ per cm³. The density-of-states mass is therefore (1.00×10¹⁷/1.25×10¹⁶)^(2/3) = 4.00 mₑ.

With four different tenths of the k-points left out of the fit, though never the two at the edges, the conductivity mass is 5.438, 5.406, 5.553 and 5.383. Its largest change, 0.15 mₑ, is taken as the error from the sampling.

For electrons at 300 K, BoltzTraP2 returned these densities and conductivities, with σ/τ in 10¹⁶ S/(m s):

| Fermi level into the band (eV) | Electrons per cm³ | xx | xy | xz | yy | yz | zz |
| --- | --- | --- | --- | --- | --- | --- | --- |
| −0.246 | 1.21×10¹⁶ | 0.0092 | 0.0001 | −0.0003 | 0.0035 | −0.0003 | 0.0027 |
| −0.226 | 2.62×10¹⁶ | 0.0199 | 0.0002 | −0.0006 | 0.0075 | −0.0006 | 0.0058 |
| −0.206 | 5.68×10¹⁶ | 0.0430 | 0.0004 | −0.0012 | 0.0163 | −0.0014 | 0.0126 |
| −0.186 | 1.23×10¹⁷ | 0.0933 | 0.0009 | −0.0026 | 0.0353 | −0.0029 | 0.0273 |
| −0.166 | 2.67×10¹⁷ | 0.2022 | 0.0020 | −0.0057 | 0.0764 | −0.0064 | 0.0590 |
| −0.146 | 5.78×10¹⁷ | 0.4379 | 0.0044 | −0.0124 | 0.1653 | −0.0138 | 0.1278 |
| −0.126 | 1.25×10¹⁸ | 0.9480 | 0.0095 | −0.0269 | 0.3573 | −0.0297 | 0.2763 |
| −0.106 | 2.70×10¹⁸ | 2.0486 | 0.0204 | −0.0580 | 0.7695 | −0.0639 | 0.5950 |
| −0.086 | 5.82×10¹⁸ | 4.4116 | 0.0435 | −0.1248 | 1.6450 | −0.1359 | 1.2724 |
| −0.066 | 1.24×10¹⁹ | 9.4300 | 0.0908 | −0.2660 | 3.4619 | −0.2834 | 2.6793 |
| −0.046 | 2.61×10¹⁹ | 19.8526 | 0.1820 | −0.5569 | 7.0566 | −0.5665 | 5.4686 |
| −0.026 | 5.33×10¹⁹ | 40.5711 | 0.3359 | −1.1239 | 13.5264 | −1.0440 | 10.5142 |

Between those rows, the 1.0×10¹⁷ electrons per cm³ of a net doping of 10¹⁷ have this σ/τ, in the same unit:

```
    0.075806     0.000762    -0.002149
    0.000762     0.028650    -0.002387
   -0.002149    -0.002387     0.022149
```

Dividing by ne²/mₑ = 0.2818, also in that unit, gives 1/m in 1/mₑ:

```
    0.26901     0.00270    -0.00763
    0.00270     0.10167    -0.00847
   -0.00763    -0.00847     0.07860
```

Its principal masses are 3.7 along [1 0 0], 9.6 along (−0.03, 0.95, −0.30) and 13 along (0.03, 0.31, 0.95). The conductivity mass of grains side by side is their harmonic mean, 6.68 mₑ. The Fermi level lies 0.192 eV from the edge, inside the gap, where one parabolic band of free electrons would hold 1.50×10¹⁶ per cm³. The density-of-states mass is therefore (1.00×10¹⁷/1.50×10¹⁶)^(2/3) = 3.54 mₑ.

With four different tenths of the k-points left out of the fit, though never the two at the edges, the conductivity mass is 6.720, 6.690, 6.742 and 6.766. Its largest change, 0.089 mₑ, is taken as the error from the sampling. BoltzTraP2's four fits and sums, for both carriers, took 20 s on 4 CPUs (AMD EPYC).

Hotter carriers reach further from the edge, where a band is no longer a parabola and other valleys begin:

| Carriers | T (K) | Lightest | Middle | Heaviest | Conductivity mass | Density-of-states mass |
| --- | --- | --- | --- | --- | --- | --- |
| holes | 300 | 2.91 | 4.79 | over 30 | 5.40 | 4.00 |
| holes | 600 | 4.38 | 7.29 | over 30 | 8.16 | 3.81 |
| holes | 900 | 5.86 | 10.5 | over 30 | 11.2 | 3.63 |
| electrons | 300 | 3.71 | 9.59 | 13.2 | 6.68 | 3.54 |
| electrons | 600 | 4.31 | 20.9 | 26.1 | 9.43 | 2.94 |
| electrons | 900 | 5.14 | over 30 | over 30 | 11.9 | 2.49 |

### The undoped crystal

A band holds carriers as N = 2(m kT/2πħ²)^(3/2) levels at its edge would, with m the density-of-states mass above. Heat then excites nᵢ = √(N_c N_v) exp(−E_g/2kT) of each kind. The gap is 1.701 + 1.175 = 2.876 eV, with the correction from the dielectric-dependent hybrid of r²SCAN, and is kept at its value for atoms at rest. Hybrids differ in how much exact exchange they mix in, and so in the gap. In the calculation of this polymorph's optics, HSE06 widens it by 2.328 − 1.693 = 0.635 eV. That would multiply nᵢ at 300 K by exp((1.175 − 0.635) eV/2kT), which is about 34000, and shows how uncertain nᵢ is.

| T (K) | N_c (per cm³) | N_v (per cm³) | E_g/2kT | nᵢ (per cm³) | Fermi level above the valence top (eV) |
| --- | --- | --- | --- | --- | --- |
| 300 | 1.67×10²⁰ | 2.01×10²⁰ | 55.63 | 1.26×10⁻⁴ | 1.441 |
| 600 | 3.58×10²⁰ | 5.28×10²⁰ | 27.82 | 3.61×10⁸ | 1.448 |
| 900 | 5.13×10²⁰ | 9.03×10²⁰ | 18.54 | 6.01×10¹² | 1.460 |

### Limits

A mass's error bar is its largest change when a tenth of the k-points is left out of the fit. That covers the sampling alone, and not the functional or the model. Spin–orbit coupling is left out of S62, though heavy elements make up much of a band edge in the run that relaxed the cell, so that side's mass is uncertain. No Boltzmann mobility is given for holes. The holes' conductivity mass is over 3 electron masses, so they would go only about an atomic spacing between collisions, and band transport doesn't describe them. No Boltzmann mobility is given for electrons. The electrons' conductivity mass is over 3 electron masses, so they would go only about an atomic spacing between collisions, and band transport doesn't describe them. Whether the crystal can be doped is a question for its defects.

## Thermoelectric transport in K2Rb2AgHgAs6S18 (S62)

The bands are VASP's, in r²SCAN, with a Hubbard U where the polymorph has one.

The values are those of state S62, which stands for the polymorph. The bands, and any rates of scattering, are those of the calculation of the carriers.

### From the bands alone

The Seebeck coefficient S is the mean entropy that a carrier takes with it, over its charge. It depends on how the time between collisions changes with energy, and not on its size, so with few carriers, all of one kind, the bands nearly settle it. Rigid bands are filled to each doping. Two simple models show how much it hangs on the scattering: one time for all carriers, and a rate in proportion to the density of states, as sound waves give. σ/τ is the conductivity for each second of that one time. A mean S is tr(σS)/tr σ, in which each direction counts by its conductivity, so off-diagonal terms can put it outside the three entries shown. The second model's rate can turn the sign of S, which is that model's doing and no prediction. Where heat excites about as many carriers as the doping gives, electrons and holes cancel in S, which then hangs on the gap and on the ratio of their times.

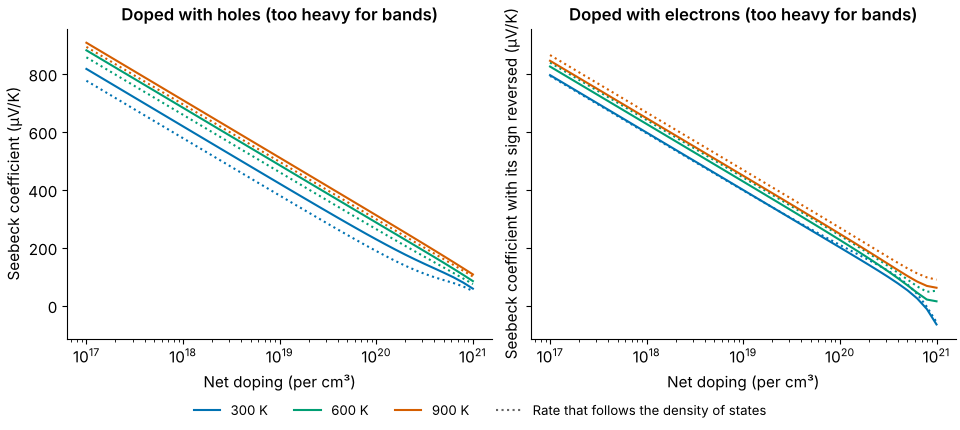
The Seebeck coefficient of K2Rb2AgHgAs6S18 (S62) from its bands alone, for grains side by side. Solid lines give every carrier the same time between collisions, and dotted ones a rate of scattering in proportion to the density of states. Where the carriers are too heavy for bands, the values are only formal.

With holes, which are too heavy for band transport, so that these are formal values, BoltzTraP2's sums give the following, with S in μV/K:

| T (K) | Net doping per cm³ | Fermi level into the band (eV) | S xx | S yy | S zz | Mean S | Mean S in the second model | σ/τ (S/(m s)) |
| --- | --- | --- | --- | --- | --- | --- | --- | --- |
| 300 | 10¹⁷ | −0.197 | +832 | +862 | +806 | +817 | +776 | 5.22×10¹⁴ |
| 300 | 3×10¹⁷ | −0.168 | +738 | +767 | +711 | +722 | +682 | 1.57×10¹⁵ |
| 300 | 10¹⁸ | −0.137 | +634 | +663 | +608 | +619 | +578 | 5.21×10¹⁵ |
| 300 | 3×10¹⁸ | −0.109 | +539 | +568 | +513 | +524 | +483 | 1.56×10¹⁶ |
| 300 | 10¹⁹ | −0.077 | +436 | +465 | +410 | +421 | +380 | 5.17×10¹⁶ |
| 300 | 3×10¹⁹ | −0.048 | +342 | +370 | +317 | +327 | +287 | 1.53×10¹⁷ |
| 300 | 10²⁰ | −0.013 | +241 | +265 | +218 | +228 | +188 | 4.81×10¹⁷ |
| 300 | 3×10²⁰ | +0.025 | +152 | +165 | +142 | +147 | +113 | 1.27×10¹⁸ |
| 300 | 10²¹ | +0.088 | +55 | +44 | +59 | +58 | +50 | 3.39×10¹⁸ |
| 600 | 10¹⁷ | −0.443 | +885 | +906 | +873 | +881 | +857 | 3.45×10¹⁴ |
| 600 | 3×10¹⁷ | −0.386 | +791 | +812 | +778 | +787 | +762 | 1.04×10¹⁵ |
| 600 | 10¹⁸ | −0.324 | +687 | +708 | +674 | +683 | +659 | 3.45×10¹⁵ |
| 600 | 3×10¹⁸ | −0.267 | +592 | +613 | +580 | +588 | +564 | 1.04×10¹⁶ |
| 600 | 10¹⁹ | −0.205 | +489 | +510 | +476 | +485 | +460 | 3.44×10¹⁶ |
| 600 | 3×10¹⁹ | −0.147 | +394 | +415 | +382 | +390 | +366 | 1.02×10¹⁷ |
| 600 | 10²⁰ | −0.082 | +290 | +311 | +278 | +286 | +264 | 3.33×10¹⁷ |
| 600 | 3×10²⁰ | −0.018 | +195 | +215 | +184 | +192 | +173 | 9.33×10¹⁷ |
| 600 | 10²¹ | +0.071 | +88 | +118 | +75 | +84 | +74 | 2.46×10¹⁸ |
| 900 | 10¹⁷ | −0.706 | +911 | +968 | +899 | +907 | +893 | 2.51×10¹⁴ |
| 900 | 3×10¹⁷ | −0.621 | +816 | +873 | +804 | +813 | +798 | 7.54×10¹⁴ |
| 900 | 10¹⁸ | −0.528 | +712 | +770 | +701 | +709 | +695 | 2.51×10¹⁵ |
| 900 | 3×10¹⁸ | −0.442 | +617 | +675 | +606 | +614 | +600 | 7.53×10¹⁵ |
| 900 | 10¹⁹ | −0.349 | +514 | +571 | +502 | +511 | +496 | 2.51×10¹⁶ |
| 900 | 3×10¹⁹ | −0.263 | +419 | +477 | +407 | +416 | +402 | 7.47×10¹⁶ |
| 900 | 10²⁰ | −0.167 | +315 | +374 | +303 | +312 | +298 | 2.44×10¹⁷ |
| 900 | 3×10²⁰ | −0.075 | +219 | +283 | +207 | +216 | +204 | 6.92×10¹⁷ |
| 900 | 10²¹ | +0.043 | +111 | +196 | +98 | +108 | +100 | 1.88×10¹⁸ |

With four different tenths of the k-points left out of the fit, the mean S at 300 K and 10¹⁹ holes per cm³ is +420.5, +420.2, +420.9 and +419.4.

With electrons, which are too heavy for band transport, so that these are formal values, BoltzTraP2's sums give the following, with S in μV/K:

| T (K) | Net doping per cm³ | Fermi level into the band (eV) | S xx | S yy | S zz | Mean S | Mean S in the second model | σ/τ (S/(m s)) |
| --- | --- | --- | --- | --- | --- | --- | --- | --- |
| 300 | 10¹⁷ | −0.192 | −831 | −741 | −747 | −796 | −793 | 4.22×10¹⁴ |
| 300 | 3×10¹⁷ | −0.163 | −736 | −646 | −652 | −701 | −698 | 1.27×10¹⁵ |
| 300 | 10¹⁸ | −0.132 | −632 | −543 | −549 | −597 | −595 | 4.22×10¹⁵ |
| 300 | 3×10¹⁸ | −0.104 | −538 | −448 | −454 | −503 | −500 | 1.26×10¹⁶ |
| 300 | 10¹⁹ | −0.072 | −433 | −344 | −350 | −399 | −398 | 4.18×10¹⁶ |
| 300 | 3×10¹⁹ | −0.043 | −338 | −248 | −255 | −304 | −305 | 1.23×10¹⁷ |
| 300 | 10²⁰ | −0.007 | −231 | −139 | −148 | −201 | −209 | 3.89×10¹⁷ |
| 300 | 3×10²⁰ | +0.034 | −126 | −30 | −48 | −104 | −125 | 1.01×10¹⁸ |
| 300 | 10²¹ | +0.150 | +69 | +74 | +19 | +65 | +57 | 1.32×10¹⁸ |
| 600 | 10¹⁷ | −0.423 | −841 | −775 | −794 | −825 | −839 | 2.99×10¹⁴ |
| 600 | 3×10¹⁷ | −0.366 | −746 | −680 | −699 | −731 | −744 | 8.96×10¹⁴ |
| 600 | 10¹⁸ | −0.304 | −642 | −576 | −596 | −627 | −641 | 2.99×10¹⁵ |
| 600 | 3×10¹⁸ | −0.247 | −548 | −482 | −501 | −532 | −546 | 8.95×10¹⁵ |
| 600 | 10¹⁹ | −0.184 | −444 | −377 | −397 | −428 | −442 | 2.97×10¹⁶ |
| 600 | 3×10¹⁹ | −0.126 | −348 | −282 | −302 | −333 | −347 | 8.82×10¹⁶ |
| 600 | 10²⁰ | −0.059 | −240 | −174 | −197 | −226 | −242 | 2.83×10¹⁷ |
| 600 | 3×10²⁰ | +0.014 | −134 | −67 | −101 | −123 | −141 | 7.52×10¹⁷ |
| 600 | 10²¹ | +0.163 | −12 | +48 | −60 | −15 | −51 | 1.24×10¹⁸ |
| 900 | 10¹⁷ | −0.663 | −854 | −796 | −832 | −845 | −865 | 2.37×10¹⁴ |
| 900 | 3×10¹⁷ | −0.577 | −760 | −701 | −737 | −750 | −770 | 7.10×10¹⁴ |
| 900 | 10¹⁸ | −0.484 | −656 | −597 | −634 | −647 | −666 | 2.37×10¹⁵ |
| 900 | 3×10¹⁸ | −0.399 | −561 | −502 | −539 | −552 | −572 | 7.10×10¹⁵ |
| 900 | 10¹⁹ | −0.305 | −457 | −398 | −435 | −448 | −468 | 2.36×10¹⁶ |
| 900 | 3×10¹⁹ | −0.218 | −362 | −303 | −341 | −353 | −373 | 7.00×10¹⁶ |
| 900 | 10²⁰ | −0.119 | −256 | −196 | −238 | −247 | −268 | 2.25×10¹⁷ |
| 900 | 3×10²⁰ | −0.015 | −155 | −93 | −147 | −148 | −172 | 6.08×10¹⁷ |
| 900 | 10²¹ | +0.167 | −62 | +9 | −90 | −62 | −89 | 1.33×10¹⁸ |

With four different tenths of the k-points left out of the fit, the mean S at 300 K and 10¹⁹ electrons per cm³ is −399.0, −399.2, −399.8 and −400.0.

### Limits

The error bar on a Seebeck coefficient from the bands alone is its largest change when a tenth of the k-points is left out of the fit. That covers the sampling alone, and not the functional or the model. Spin–orbit coupling is left out of S62, though heavy elements make up much of a band edge in the run that relaxed the cell, so that side's mass is uncertain. No power factor is given for holes. The holes' conductivity mass is over 3 electron masses, so they would go only about an atomic spacing between collisions, and band transport doesn't describe them. No power factor is given for electrons. The electrons' conductivity mass is over 3 electron masses, so they would go only about an atomic spacing between collisions, and band transport doesn't describe them. The holes are so heavy that they may hop, and the Seebeck coefficient of a band then doesn't apply. The electrons are so heavy that they may hop, and the Seebeck coefficient of a band then doesn't apply. The bands are taken as rigid, and as they are at 0 K. Whether the crystal can be doped so far, or survives these temperatures, isn't decided here.
